# Simulated properties of Mn3Sn2SO9, polymorph S3

The nominal charges in Mn3Sn2SO9 are Mn +4, Sn +4, S -2 and O -2. A structure search gave the polymorphs and their orderings their names. “The learned potential” is the interatomic potential of that search. Our DFT code, like VASP, is a plane-wave DFT code. r²SCAN+EpsX is a hybrid whose share of exact exchange is set by the crystal's calculated ε∞. These logs supplement a report on the compound, whose other calculations supply the inputs that aren't derived here.

S3, an ordered state, as relaxed in r²SCAN+rVV10 with no U, in fractional coordinates:
P1; a 5.301, b 5.371, c 8.698, α 89.2, β 72.6, γ 60.7
Mn 0.017 0.878 0.037
Mn 0.296 0.765 0.614
Mn 0.616 0.536 0.217
Sn 0.803 0.500 0.848
Sn 0.453 0.169 0.877
S 0.816 0.927 0.429
O 0.419 0.860 0.014
O 0.016 0.501 0.022
O 0.664 0.265 0.013
O 0.214 0.138 0.738
O 0.872 0.811 0.748
O 0.536 0.457 0.739
O 0.168 0.726 0.394
O 0.698 0.722 0.405
O 0.798 0.089 0.282
Mn has 4 to 6 O at 2.03–2.54 Å; Sn has 6 O at 2.01–2.14 Å; S–O contacts of 1.54–1.56 Å.
By those neighbours, the Mn polyhedra share corners and edges with one another and form sheets; the Sn polyhedra share edges with one another and form sheets. All the bonds between cations and anions together form isolated groups and a three-dimensional network.

A calculation below may use another cell or other axes, or relax the structure again.

## Magnetism of Mn3Sn2SO9, polymorph S3

These runs look for the magnetic ground state. They fix a Hubbard U, try several fillings of the open shells, and go on to compare spin orders where there are any to compare.

Starting structure, polymorph S3, as r²SCAN+rVV10 relaxed it
atoms  volume (Å³ an atom)
15     13.555

Our DFT code, linear response in r²SCAN+U, polymorph S3, in a first state, with U in = Mn 4.0 eV, cell repeated 2×2×1
Crystal: 60 atoms, lattice volume = 813.298 Å³
Mn (atom 10 and its equivalents): n₀ = 5.1949, χ₀ = -0.0466 eV⁻¹, χ = -0.0403 eV⁻¹, U = 3.363 eV
Mn (atom 11 and its equivalents): n₀ = 5.1820, χ₀ = -0.0413 eV⁻¹, χ = -0.0365 eV⁻¹, U = 3.212 eV
Mn (atom 12 and its equivalents): n₀ = 5.1591, χ₀ = -0.0371 eV⁻¹, χ = -0.0335 eV⁻¹, U = 2.822 eV

Our DFT code, linear response in r²SCAN+U, polymorph S3, in the lowest state of the search below, with U in = Mn 3.13 eV, cell repeated 2×2×1
Crystal: 60 atoms, lattice volume = 813.298 Å³
Mn (atom 10 and its equivalents): n₀ = 5.2084, χ₀ = -0.0518 eV⁻¹, χ = -0.0439 eV⁻¹, U = 3.473 eV
Mn (atom 11 and its equivalents): n₀ = 5.1944, χ₀ = -0.0459 eV⁻¹, χ = -0.0398 eV⁻¹, U = 3.353 eV
Mn (atom 12 and its equivalents): n₀ = 5.1702, χ₀ = -0.0412 eV⁻¹, χ = -0.0367 eV⁻¹, U = 2.970 eV

U by element, polymorph S3. The U used comes from the state before the last search, as the mean over that element's sites, and the last column is how far it moves when recalculated in that search's lowest state
element  U used (eV)  from             change (eV)
Mn       3.13         linear response  0.14

Occupation-matrix control in r²SCAN+U, polymorph S3, Mn with 3 electrons: 12 of 12 starts converged, and the lowest 10 end within 1 meV an ion of each other
above lowest (eV an ion)  gap (eV)  moments (μB)
0.0000                    2.42      Mn |m| 4.09 to 4.26

Our DFT code, U-ramping in r²SCAN+U, polymorph S3 (some columns)
ramp step   1: up U = 0.0000 eV  F+E_penalty+E_count = -29814.54167919 eV  (n_scf = 32, accepted)
ramp step   2: up U = 0.2500 eV  F+E_penalty+E_count = -29814.42772836 eV  (n_scf = 11, accepted)
ramp step   3: up U = 0.5000 eV  F+E_penalty+E_count = -29814.31611311 eV  (n_scf = 11, accepted)
ramp step   4: up U = 1.0000 eV  F+E_penalty+E_count = -29814.09963175 eV  (n_scf = 12, accepted)
ramp step   5: up U = 1.5000 eV  F+E_penalty+E_count = -29813.89174651 eV  (n_scf = 12, accepted)
ramp step   6: up U = 2.2500 eV  F+E_penalty+E_count = -29813.59505969 eV  (n_scf = 12, accepted)
ramp step   7: up U = 3.0000 eV  F+E_penalty+E_count = -29813.31531974 eV  (n_scf = 12, accepted)
ramp step   8: up U = 3.1300 eV  F+E_penalty+E_count = -29813.26846065 eV  (n_scf = 9, accepted)

The routes to the ground state at that U, polymorph S3. Each is named for its start, which the run is free to leave. The fillings tried have the nominal charge's count of electrons, or one within an electron of it. Where none of them beat the state that the search began with, an element's lowest filling is that state's
route                          E (eV)        gap (eV)  moments (μB)
lowest of all                  -29813.29639  2.706     Mn +4.09,+4.15,-4.25
each element's lowest filling  -29813.26846  2.423     Mn +4.09,+4.16,+4.26
Our code's search              -29813.29639  2.706     Mn +4.09,+4.15,-4.25
U-ramping                      -29813.26846  2.423     Mn +4.09,+4.16,+4.26

The state that goes on, after relaxation of the cell and atoms in r²SCAN+U+D4, polymorph S3
state      atoms  volume (Å³ an atom)  space group  E (eV)        gap (eV)  moments (μB)
filling 1  15     13.748               P1           -29814.69504  2.478     Mn +4.13,+4.19,+4.30

The primitive cell to which the supercells and wavevectors below refer, and its spins, polymorph S3
a =   5.3210   0.0000   0.0002  (Å; length 5.321)
b =   2.6402   4.6854   0.0045  (Å; length 5.378)
c =   2.6014  -1.2717   8.2704  (Å; length 8.763)
element  fractional position   moment (μB)
Mn       0.0205 0.8773 0.0359  +4.13
Mn       0.2943 0.7672 0.6138  +4.19
Mn       0.6134 0.5408 0.2146  +4.30

Collinear spin orders in r²SCAN+U, polymorph S3: the lowest 14 of 50, each against parallel spins in its own supercell (rows of the matrix on the primitive cell)
supercell    spins         above parallel (meV a primitive cell)  gap (eV)
100/010/001  uud           -24.231                                2.76
100/010/002  uudddu        -23.812                                2.85
100/010/002  uddduu        -22.495                                2.73
100/010/001  udd           -22.073                                2.66
101/010/002  ududud        -21.878                                2.85
200/010/001  uuuddd        -21.013                                2.82
103/013/004  ududuudududd  -20.300                                2.81
200/010/001  ududud        -20.081                                2.84
101/010/002  uuuddd        -19.316                                2.80
110/030/001  uuududddu     -18.882                                2.80
100/020/001  uudddu        -18.669                                2.91
103/013/004  uuudduddduud  -18.616                                2.73
100/011/002  uddduu        -17.953                                2.79
100/011/002  uudddu        -17.911                                2.89

The order that is called the lowest from here on, polymorph S3
uud in 100/010/001

Our DFT code, HSE06, polymorph S3, the lowest order, run in supercell 100/010/002
Crystal: 30 atoms, lattice volume = 412.440 Å³
Magnetization: 10.0000 μB (138.0000 up, 128.0000 down)
Absolute magnetization: 29.4530 μB (∫|ρ↑−ρ↓|, with the PAW one-centre terms)
E sigma→0 (E₀):  -59520.992549 eV

Our DFT code, HSE06, polymorph S3, a rival (uudddu in 100/010/002), run in supercell 100/010/002
Crystal: 30 atoms, lattice volume = 412.440 Å³
Magnetization: 0.0000 μB (133.0000 up, 133.0000 down)
Absolute magnetization: 29.3564 μB (∫|ρ↑−ρ↓|, with the PAW one-centre terms)
E sigma→0 (E₀):  -59520.996177 eV

That rival above the lowest order, polymorph S3. It is the closest among the orders that fit one supercell with the lowest, kept their moments before the hybrid and differ from it in the fitted pairs' alignments. The hybrid's difference is rounded to a hundredth of a meV
functional  meV a primitive cell
r²SCAN+U    0.419
HSE06       -1.810

Classical Monte Carlo on the fitted couplings, without anisotropy, polymorph S3. Those that aren't determined keep the damped fit's own values. The order parameter m is the root of the spins' share in their strongest wavevector, and the other columns are the largest cell's. χ is from the net moment's mean square with nothing subtracted, so in a cell with a net moment it grows with the cell
T (K)  m, 432 spins  m, 1800 spins  m, 4704 spins  C (k_B a spin)  χ (μB/T a spin)  net moment / saturation  wavevector
3.74   0.863         0.851          0.847          1.04            0.104            0.004                    0 0 0.5
4.96   0.816         0.803          0.798          1.04            0.0996           0.005                    0 0 0.5
6.14   0.769         0.756          0.748          1.13            0.106            0.005                    0 0 0.5
8.14   0.689         0.668          0.657          1.30            0.102            0.006                    0 0 0.5
10.1   0.572         0.558          0.534          1.37            0.104            0.007                    0 0 0.5
13.4   0.308         0.185          0.131          1.07            0.106            0.008                    0.071 0 0.5
17.7   0.214         0.121          0.081          0.52            0.0806           0.008                    0 0 0.375
21.9   0.190         0.105          0.070          0.59            0.0688           0.008                    0.071 0 0.5
29.1   0.176         0.095          0.062          0.36            0.066            0.009                    0.071 0.071 0.75

Peaks in that Monte Carlo, polymorph S3
spins  peak of m's variance (K)  maximum of smoothed C (K)  its height (k_B a spin)
432    12.51                     11.6                       1.38
1800   12.25                     11.6                       1.50
4704   12.09                     11.6                       1.75
peak of m's variance for 8 sets of couplings drawn from the fit's errors, each cooled through half as many temperatures, 432 spins (K): 12.78, 9.04, 7.67, 10.68, 13.92, 5.07, 9.08, 6.09
their standard deviation (K): 3.08
m at the lowest temperature (0.908 K), from the smallest cell to the largest: 0.965, 0.963, 0.962
the largest cell's strongest wavevector at the 40 temperatures below the peak: 0 0 0.5 at 40
its highest m there: 0.962

The lowest order after its own relaxation in r²SCAN+U+D4, polymorph S3
state         atoms  volume (Å³ an atom)  space group  E (eV)        gap (eV)  moments (μB)
lowest order  15     13.722               P1           -29814.72016  2.771     Mn +4.12,+4.19,-4.29



Our DFT code, the lowest of the runs with spin–orbit coupling, polymorph S3. Fully relativistic potentials give this energy a zero of its own
Magnetization: |M| = 4.9983 μB,  M = (+3.7879, -0.5640, -3.2120) μB
E sigma→0 (E₀):  -29788.962927 eV
--- Hubbard shell moments (per corrected site; Tr N in electrons; μ in μ_B) ---
  shell 0 (Mn): Tr N=5.2028  μ_S=(+3.5816, -0.5336, -3.0371)  μ_L=(+0.0004, -0.0000, -0.0005)  μ=(+3.5820, -0.5337, -3.0376)
  shell 1 (Mn): Tr N=5.1866  μ_S=(+3.6069, -0.5374, -3.0586)  μ_L=(+0.0004, -0.0001, -0.0002)  μ=(+3.6073, -0.5375, -3.0588)
  shell 2 (Mn): Tr N=5.1696  μ_S=(-3.6202, +0.5393, +3.0698)  μ_L=(-0.0003, +0.0001, +0.0003)  μ=(-3.6205, +0.5394, +3.0702)

Our DFT code, high-frequency dielectric tensor by linear response in HSE06, polymorph S3, and the hybrid's share of exact exchange
  3.459    0.000    0.002
  0.000    3.352   -0.055
  0.002   -0.055    3.123
3 / trace = 3 / 9.934 = 0.302
Our DFT code warned that the k-mesh looks too coarse for this response.

On the structure relaxed in r2SCAN+EpsX+D4, polymorph S3 (15 atoms, P1, 13.314 Å³ an atom). The gaps are between the points of a coarse k-mesh, and so are upper limits
method and order                E (eV)        gap (eV)  net moment (μB)  moments (μB)
r2SCAN+EpsX+D4, lowest order    -29808.78831  5.277     5.0              Mn +4.13,+4.21,-4.31
r2SCAN+EpsX+D4, parallel spins  -29808.7562   4.982     15.0             Mn +4.13,+4.21,+4.31
HSE06+D4, lowest order          -29763.65734  3.562     5.0              Mn +4.07,+4.15,-4.26

The lowest order's own cell after that relaxation, and its moments over 0.3 μB, polymorph S3
a =   5.2651   0.0006   0.0068  (Å; length 5.265)
b =   2.6130   4.6346  -0.0038  (Å; length 5.320)
c =   2.5841  -1.2779   8.1899  (Å; length 8.683)
element  fractional position   moment (μB)
Mn       0.0190 0.8780 0.0373  +4.13
Mn       0.2966 0.7637 0.6129  +4.21
Mn       0.6155 0.5403 0.2139  -4.31

### Limits

An order is the lowest only among the collinear ones that were tried, and on the one state of the open shells that they started from. Any temperature is for classical spins with fitted couplings. For an open f shell that isn't half filled, those leave out the shell's large anisotropy, and the temperature is no prediction.

## Charges and bonding of Mn3Sn2SO9 in polymorph S3

It is one ordered structure, in space group P1.

Bader's analysis divides space at the surfaces across which the electron density has no gradient, so that each nucleus has a basin. The basins were found in the density of all electrons, rebuilt from the projector-augmented waves, with the weights of Yu and Trinkle in critic2. The smooth valence density was then added up in them, since a grid can't resolve the cusps at the nuclei.

The cell has 15 atoms, and these vectors in Å, which fix the axes x, y and z and all fractional coordinates: a₁ = (5.3014, 0.0011, 0.0052); a₂ = (2.6313, 4.6823, -0.0090); a₃ = (2.5993, -1.2984, 8.1978). The density is that of r²SCAN+rVV10 in VASP at 600 eV, on a 5×5×3 mesh of k-points, and is tabulated on a grid of 90×90×150 points. A Hubbard U − J of 1.7 eV on the d shell of Mn is added, as calculated in VASP for this composition, chosen within the range tried to match HSE06's moment, and the structure is kept as it was relaxed, without a U and with the relaxation's own spins. The spins are in the lowest collinear order that was found for a cell of 15 atoms, with opposed sublattices.

```
       N       E                     dE             d eps       ncg     rms          rms(c)
DAV:   1     0.320999007883E+04    0.32100E+04   -0.56210E+04 21588   0.898E+03
DAV:   2     0.823071148999E+03   -0.23869E+04   -0.22499E+04 23932   0.214E+03
DAV:   3     0.305879321356E+02   -0.79248E+03   -0.74890E+03 24428   0.909E+02
DAV:   4    -0.182078597961E+03   -0.21267E+03   -0.20130E+03 24201   0.538E+02
DAV:   5    -0.229475023056E+03   -0.47396E+02   -0.45613E+02 25133   0.335E+02
DAV:   6    -0.239492657706E+03   -0.10018E+02   -0.96289E+01 25232   0.175E+02    0.456E+01
DAV:   7    -0.181121171188E+03    0.58371E+02   -0.73898E+01 24074   0.188E+02    0.280E+01
DAV:   8    -0.180700694556E+03    0.42048E+00   -0.22028E+01 25232   0.930E+01    0.208E+01
DAV:   9    -0.180974182115E+03   -0.27349E+00   -0.11257E+01 25232   0.709E+01    0.132E+01
DAV:  10    -0.181381640844E+03   -0.40746E+00   -0.38495E+00 23864   0.391E+01    0.495E+00
DAV:  11    -0.181471310035E+03   -0.89669E-01   -0.63985E-01 25232   0.129E+01    0.270E+00
DAV:  12    -0.181430708424E+03    0.40602E-01   -0.28472E-01 24032   0.112E+01    0.129E+00
DAV:  13    -0.181436120314E+03   -0.54119E-02   -0.86683E-02 24248   0.657E+00    0.579E-01
DAV:  14    -0.181434107626E+03    0.20127E-02   -0.18709E-02 23352   0.376E+00    0.344E-01
DAV:  15    -0.181433795699E+03    0.31193E-03   -0.77206E-03 25232   0.187E+00    0.253E-01
DAV:  16    -0.181434209541E+03   -0.41384E-03   -0.25199E-03 24824   0.810E-01    0.759E-02
DAV:  17    -0.181434276158E+03   -0.66618E-04   -0.67822E-04 25128   0.320E-01    0.280E-02
DAV:  18    -0.181434274004E+03    0.21547E-05   -0.17998E-04 20336   0.313E-01    0.138E-02
DAV:  19    -0.181434290797E+03   -0.16794E-04   -0.55777E-05 14520   0.171E-01    0.104E-02
DAV:  20    -0.181434299260E+03   -0.84632E-05   -0.17630E-05 12016   0.733E-02    0.554E-03
DAV:  21    -0.181434301411E+03   -0.21510E-05   -0.71898E-06 11016   0.494E-02
   1 F= -.18143430E+03 E0= -.18143430E+03  d E =-.543624E-15  mag=     5.0000
```

This is critic2's table, with the atoms in order of atomic number. Volumes are in bohr³, each of 0.14818 Å³. The last column has the valence electrons in each basin, and the columns cp, ncp and mult, which label the sites, aren't used. Nor are Pop and Lap, the sums of the whole density and its Laplacian, which the cusps spoil.

```
* Integrated atomic properties
# Integrable properties 1 to 4
# Id   cp   ncp   Name  Z   mult     Volume            Pop             Lap          electrons
  1    1    1      O    8   --   9.84904242E+01  9.35831302E+00 -1.15691065E+00  7.34773215E+00
  2    2    2      O    8   --   9.22858326E+01  9.35482942E+00 -2.08700092E+00  7.36276299E+00
  3    3    3      O    8   --   8.94641924E+01  9.36948162E+00  1.98379316E-01  7.35833266E+00
  4    4    4      O    8   --   1.03513483E+02  9.30831670E+00 -1.57579076E-01  7.32374977E+00
  5    5    5      O    8   --   9.17889023E+01  9.32207101E+00 -1.37066049E+00  7.32293213E+00
  6    6    6      O    8   --   1.01300681E+02  9.33953127E+00 -8.80765482E-01  7.32917898E+00
  7    7    7      O    8   --   1.17649272E+02  9.35186614E+00  5.53379617E-01  7.35447248E+00
  8    8    8      O    8   --   1.17259850E+02  9.36452084E+00  7.56637379E-01  7.35384916E+00
  9    9    9      O    8   --   1.11049161E+02  9.39564424E+00  2.97830895E-03  7.36542153E+00
  10   10   10     S    16  --   7.91791798E+01  1.33123795E+01 -6.19045600E-01  3.52861499E+00
  11   11   11     Mn   25  --   7.53280808E+01  2.28305557E+01  2.84420141E+00  1.35020875E+01
  12   12   12     Mn   25  --   8.04215807E+01  2.30531052E+01 -3.53284582E-01  1.34467139E+01
  13   13   13     Mn   25  --   7.71992521E+01  2.26422170E+01 -1.45021040E-01  1.34154832E+01
  14   14   14     Sn   50  --   6.91431579E+01  4.66367591E+01  2.77724477E+00  1.15042894E+01
  15   15   15     Sn   50  --   6.76388355E+01  4.59363348E+01 -3.32890218E-01  1.14842489E+01
  16    --   --    ??   --  --   3.88131045E-01  1.30975545E-04 -2.96627383E-02  1.31416342E-04
------------------------------------------------------------------------------------------------
  Sum                            1.37210002E+03  2.58576057E+02 -6.76829079E-12  1.33000001E+02
```

critic2 took 3.6 s, reading the grids included, with 16 threads (Intel(R) Xeon(R) Processor).

The basins hold 133.000 of the cell's 133 valence electrons, and fill 203.32 of its 203.32 Å³. An atom's charge is the valence count that the calculation gives it, less the electrons N in its basin. Its radius is that of a sphere of the basin's volume.

The moments are sums of VASP's spin density in soft-edged spheres round the atoms, as large as can be without overlapping (radii Mn 0.92 Å). They miss the spin between the spheres, so they can lie below VASP's projected moments.

| Site | Atoms | Fractional position | Valence | N | Charge (e) | Volume (Å³) | Radius (Å) | Moment in a sphere (μB) |
| --- | --- | --- | --- | --- | --- | --- | --- | --- |
| Mn1 | 1 | 0.017 0.878 0.037 | 15 | 13.502 | +1.498 | 11.16 | 1.39 | +4.07 |
| Mn2 | 1 | 0.296 0.765 0.614 | 15 | 13.447 | +1.553 | 11.92 | 1.42 | +4.11 |
| Mn3 | 1 | 0.616 0.536 0.217 | 15 | 13.415 | +1.585 | 11.44 | 1.40 | -4.14 |
| Sn1 | 1 | 0.803 0.500 0.848 | 14 | 11.504 | +2.496 | 10.25 | 1.35 | +0.01 |
| Sn2 | 1 | 0.453 0.169 0.877 | 14 | 11.484 | +2.516 | 10.02 | 1.34 | 0.00 |
| S | 1 | 0.816 0.927 0.429 | 6 | 3.529 | +2.471 | 11.73 | 1.41 | 0.00 |
| O1 | 1 | 0.419 0.860 0.014 | 6 | 7.348 | -1.348 | 14.59 | 1.52 | +0.02 |
| O2 | 1 | 0.016 0.501 0.022 | 6 | 7.363 | -1.363 | 13.68 | 1.48 | +0.01 |
| O3 | 1 | 0.664 0.265 0.013 | 6 | 7.358 | -1.358 | 13.26 | 1.47 | +0.01 |
| O4 | 1 | 0.214 0.138 0.738 | 6 | 7.324 | -1.324 | 15.34 | 1.54 | +0.03 |
| O5 | 1 | 0.872 0.811 0.748 | 6 | 7.323 | -1.323 | 13.60 | 1.48 | +0.03 |
| O6 | 1 | 0.536 0.457 0.739 | 6 | 7.329 | -1.329 | 15.01 | 1.53 | +0.03 |
| O7 | 1 | 0.168 0.726 0.394 | 6 | 7.354 | -1.354 | 17.43 | 1.61 | 0.00 |
| O8 | 1 | 0.698 0.722 0.405 | 6 | 7.354 | -1.354 | 17.38 | 1.61 | 0.00 |
| O9 | 1 | 0.798 0.089 0.282 | 6 | 7.365 | -1.365 | 16.46 | 1.58 | +0.01 |

For an error bar the charges were found again in r²SCAN+U with lighter settings: 500 eV, a 2×2×1 mesh, a grid of 80×80×120 points and no rVV10.

```
* Integrated atomic properties
# Integrable properties 1 to 4
# Id   cp   ncp   Name  Z   mult     Volume            Pop             Lap          electrons
  1    1    1      O    8   --   9.87309629E+01  9.34181232E+00 -1.53251171E+00  7.35001286E+00
  2    2    2      O    8   --   9.25200085E+01  9.34621919E+00 -4.16472681E+00  7.36492320E+00
  3    3    3      O    8   --   8.94667674E+01  9.33755873E+00 -1.44365813E-01  7.35986218E+00
  4    4    4      O    8   --   1.03592848E+02  9.30702727E+00  9.44661866E-01  7.32576719E+00
  5    5    5      O    8   --   9.15459182E+01  9.30795264E+00 -1.81011365E+00  7.32283320E+00
  6    6    6      O    8   --   1.01225652E+02  9.30266502E+00  3.31583428E-01  7.33102729E+00
  7    7    7      O    8   --   1.17149140E+02  9.33794991E+00  3.78411928E-01  7.35638997E+00
  8    8    8      O    8   --   1.17096521E+02  9.32290505E+00 -1.07546187E-01  7.35562106E+00
  9    9    9      O    8   --   1.10597927E+02  9.39195272E+00  3.41790389E-01  7.35619848E+00
  10   10   10     S    16  --   7.84862081E+01  1.31516822E+01 -9.73562126E-01  3.53040548E+00
  11   11   11     Mn   25  --   7.54216406E+01  2.25043904E+01  3.71330640E+00  1.35036337E+01
  12   12   12     Mn   25  --   7.99592974E+01  2.27110819E+01  1.20625356E-01  1.34433853E+01
  13   13   13     Mn   25  --   7.67207281E+01  2.62370583E+01  6.98865453E-01  1.34093750E+01
  14   14   14     Sn   50  --   6.97062505E+01  4.78589883E+01  2.81636198E+00  1.15055105E+01
  15   15   15     Sn   50  --   6.81709039E+01  4.57909375E+01 -6.29606704E-01  1.14844617E+01
  16    --   --    ??   --  --   1.10109444E+00  3.82220338E-04  8.27846057E-02  3.88731115E-04
  17    --   --    ??   --  --   6.08147919E-01  2.00166009E-04 -6.59584121E-02  2.03848576E-04
------------------------------------------------------------------------------------------------
  Sum                            1.37210002E+03  2.62250764E+02  1.90197857E-12  1.33000000E+02
```

critic2 took 2.1 s, reading the grids included, with 16 threads (AMD EPYC).

Then they were found with those settings in the hybrid HSE06, with no U.

```
       N       E                     dE             d eps       ncg     rms          rms(c)
DAV:   1    -0.144625882647E+03   -0.14463E+03   -0.17960E+00  2132   0.200E+01    0.875E-01
DAV:   2    -0.144655738627E+03   -0.29856E-01   -0.22088E-01  2428   0.700E+00    0.564E-01
DAV:   3    -0.144657781158E+03   -0.20425E-02   -0.34324E-02  2320   0.295E+00    0.449E-01
DAV:   4    -0.144658235697E+03   -0.45454E-03   -0.12092E-02  1828   0.193E+00    0.310E-01
DAV:   5    -0.144658623148E+03   -0.38745E-03   -0.48226E-03  1688   0.119E+00    0.224E-01
DAV:   6    -0.144658745269E+03   -0.12212E-03   -0.13759E-03  1120   0.831E-01    0.166E-01
DAV:   7    -0.144658776851E+03   -0.31581E-04   -0.53663E-04   888   0.571E-01    0.125E-01
DAV:   8    -0.144658795216E+03   -0.18365E-04   -0.34528E-04   848   0.503E-01    0.947E-02
DAV:   9    -0.144658812652E+03   -0.17436E-04   -0.26953E-04   848   0.461E-01    0.716E-02
DAV:  10    -0.144658831538E+03   -0.18886E-04   -0.23665E-04   848   0.415E-01    0.546E-02
DAV:  11    -0.144658850691E+03   -0.19152E-04   -0.21247E-04   828   0.415E-01    0.418E-02
DAV:  12    -0.144658869470E+03   -0.18780E-04   -0.18990E-04   816   0.380E-01    0.323E-02
DAV:  13    -0.144658887856E+03   -0.18385E-04   -0.17725E-04   804   0.365E-01    0.254E-02
DAV:  14    -0.144658904581E+03   -0.16725E-04   -0.15647E-04   776   0.362E-01
   1 F= -.14465890E+03 E0= -.14465890E+03  d E =-.545409E-63  mag=     5.0000
```

```
* Integrated atomic properties
# Integrable properties 1 to 4
# Id   cp   ncp   Name  Z   mult     Volume            Pop             Lap          electrons
  1    1    1      O    8   --   9.88937459E+01  9.34899289E+00 -1.52965174E+00  7.35686518E+00
  2    2    2      O    8   --   9.26256998E+01  9.35312436E+00 -4.03286030E+00  7.37150317E+00
  3    3    3      O    8   --   8.95340033E+01  9.34409735E+00 -1.19604907E-01  7.36603243E+00
  4    4    4      O    8   --   1.03829841E+02  9.31375348E+00  9.37095482E-01  7.33224443E+00
  5    5    5      O    8   --   9.16934483E+01  9.31572613E+00 -1.74877662E+00  7.33022677E+00
  6    6    6      O    8   --   1.01381143E+02  9.30923953E+00  3.55355087E-01  7.33735532E+00
  7    7    7      O    8   --   1.17613855E+02  9.34842372E+00  3.69270089E-01  7.36685236E+00
  8    8    8      O    8   --   1.17556562E+02  9.33355386E+00 -9.86377222E-02  7.36621271E+00
  9    9    9      O    8   --   1.11041639E+02  9.40214718E+00  3.30838609E-01  7.36643062E+00
  10   10   10     S    16  --   7.75302295E+01  1.31257121E+01 -9.05799657E-01  3.50525143E+00
  11   11   11     Mn   25  --   7.51763419E+01  2.24951015E+01  3.64887312E+00  1.34944021E+01
  12   12   12     Mn   25  --   7.98186651E+01  2.27075510E+01  1.32453550E-01  1.34399185E+01
  13   13   13     Mn   25  --   7.64722546E+01  2.62302919E+01  7.12808599E-01  1.34027749E+01
  14   14   14     Sn   50  --   6.92903344E+01  4.78452864E+01  2.62270331E+00  1.14920691E+01
  15   15   15     Sn   50  --   6.78624921E+01  4.57774256E+01 -6.92392343E-01  1.14713150E+01
  16    --   --    ??   --  --   1.14826352E+00  3.49577069E-04  7.92576247E-02  3.60296991E-04
  17    --   --    ??   --  --   6.31499189E-01  1.79321742E-04 -6.09321818E-02  1.85446840E-04
------------------------------------------------------------------------------------------------
  Sum                            1.37210002E+03  2.62250956E+02 -1.37219403E-12  1.33000000E+02
```

The error bar is the root of the sum of the squares of the two changes in each element's mean. It covers the settings and the choice between these two functionals, and not the choice of how to divide space.

| Element | First run (e) | Lighter settings (e) | HSE06 (e) | ± |
| --- | --- | --- | --- | --- |
| Mn | +1.545 | +1.548 | +1.554 | 0.007 |
| Sn | +2.506 | +2.505 | +2.518 | 0.013 |
| S | +2.471 | +2.470 | +2.495 | 0.025 |
| O | -1.346 | -1.347 | -1.355 | 0.008 |

Hirshfeld's rule divides space otherwise. It shares the density at each point among the atoms in proportion to their free, neutral densities, and usually gives smaller charges. Here it was applied to the smooth valence density of the first run.

```
* Integrated atomic properties
# Integrable properties 1 to 4
# Id   cp   ncp   Name  Z   mult     Volume            Pop             Lap          electrons
  1    1    1      O    8   --   5.57632089E+01  8.34567379E+00 -2.55606327E+00  6.33292413E+00
  2    2    2      O    8   --   5.29608349E+01  8.31435691E+00 -2.62855998E+00  6.32098012E+00
  3    3    3      O    8   --   5.18115520E+01  8.33237906E+00 -2.62386279E+00  6.31938433E+00
  4    4    4      O    8   --   5.79075618E+01  8.32569228E+00 -2.47918494E+00  6.33751835E+00
  5    5    5      O    8   --   5.42292395E+01  8.33595618E+00 -2.51295936E+00  6.33312817E+00
  6    6    6      O    8   --   5.77766765E+01  8.35312483E+00 -2.47556350E+00  6.33934017E+00
  7    7    7      O    8   --   6.47059750E+01  8.24017196E+00 -2.53601873E+00  6.23792063E+00
  8    8    8      O    8   --   6.54005085E+01  8.25255671E+00 -2.52224118E+00  6.23670632E+00
  9    9    9      O    8   --   6.22285005E+01  8.26235938E+00 -2.55283336E+00  6.22704541E+00
  10   10   10     S    16  --   1.26909638E+02  1.53664983E+01  3.77626871E+00  5.60606895E+00
  11   11   11     Mn   25  --   1.29285206E+02  2.39921186E+01  3.07264822E+00  1.46521448E+01
  12   12   12     Mn   25  --   1.56885127E+02  2.42496248E+01  3.28186528E+00  1.46341585E+01
  13   13   13     Mn   25  --   1.61422503E+02  2.38194097E+01  3.35355761E+00  1.45845365E+01
  14   14   14     Sn   50  --   1.37360490E+02  4.85393996E+01  4.65102121E+00  1.34261754E+01
  15   15   15     Sn   50  --   1.37452995E+02  4.78467345E+01  4.75192607E+00  1.34119694E+01
------------------------------------------------------------------------------------------------
  Sum                            1.37210002E+03  2.58576057E+02 -2.52757815E-11  1.33000001E+02
```

critic2 took 12.5 s, reading the grids included, with 16 threads (Intel(R) Xeon(R) Processor).

| Element | Valence | Mean N | Hirshfeld charge (e) | Bader charge (e) |
| --- | --- | --- | --- | --- |
| Mn | 15 | 14.624 | +0.376 | +1.545 |
| Sn | 14 | 13.419 | +0.581 | +2.506 |
| S | 6 | 5.606 | +0.394 | +2.471 |
| O | 6 | 6.298 | -0.298 | -1.346 |

The nominal charges are oxidation states that were assumed with the composition, and not calculated, so they need not be this structure's. Against them the mean Bader charges are Mn +1.55 for +4 (39%), Sn +2.51 for +4 (63%), S +2.47 for -2 (the opposite sign) and O -1.35 for -2 (67%).

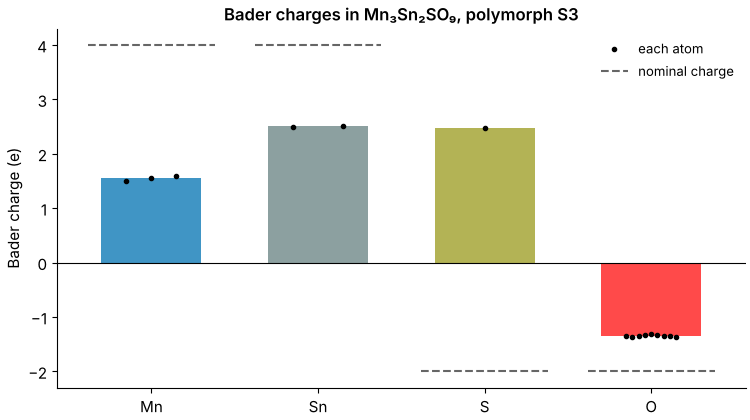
The Bader charge of each atom (dots) and each element's mean (bars), with the assumed nominal charges (dashed).

Neighbours are pairs with no third atom in the sphere that they span, and within 1.2 times either atom's nearest distance, with each distance scaled by the two covalent radii. A contact with under a fifth of the density of the densest one between the same elements is left out, as is one whose line dips twice. Along each pair's straight line the density of all electrons was interpolated, and its least value found. That lies close to the bond critical point of an unbent bond. It is low where closed shells touch, and higher where electrons are shared. Its place divides the distance into two radii.

| Pair | Distance (Å) | In the cell | Least density (e/Å³) | First radius (Å) | Second radius (Å) |
| --- | --- | --- | --- | --- | --- |
| S–O9 | 1.540 | 1 | 1.791 | 0.62 | 0.92 |
| S–O8 | 1.554 | 1 | 1.746 | 0.62 | 0.93 |
| S–O7 | 1.560 | 1 | 1.724 | 0.62 | 0.94 |
| Sn1–O5 | 2.014 | 1 | 0.759 | 1.03 | 0.99 |
| Sn1–O6 | 2.019 | 1 | 0.751 | 1.03 | 0.99 |
| Sn1–O4 | 2.026 | 1 | 0.739 | 1.03 | 0.99 |
| Sn2–O4 | 2.060 | 1 | 0.685 | 1.05 | 1.01 |
| Sn2–O5 | 2.068 | 1 | 0.672 | 1.05 | 1.01 |
| Sn2–O3 | 2.069 | 1 | 0.666 | 1.06 | 1.01 |
| Sn2–O6 | 2.079 | 1 | 0.655 | 1.06 | 1.02 |
| Sn2–O1 | 2.081 | 1 | 0.656 | 1.06 | 1.02 |
| Sn2–O2 | 2.097 | 1 | 0.628 | 1.07 | 1.03 |
| Sn1–O3 | 2.105 | 1 | 0.622 | 1.07 | 1.03 |
| Sn1–O1 | 2.106 | 1 | 0.624 | 1.07 | 1.03 |
| Sn1–O2 | 2.139 | 1 | 0.577 | 1.09 | 1.05 |
| Mn1–O1 | 2.029 | 1 | 0.547 | 0.99 | 1.03 |
| Mn1–O2 | 2.035 | 1 | 0.538 | 1.00 | 1.04 |
| Mn2–O6 | 2.062 | 1 | 0.491 | 1.01 | 1.05 |
| Mn1–O3 | 2.067 | 1 | 0.498 | 1.01 | 1.05 |
| Mn2–O4 | 2.071 | 1 | 0.480 | 1.01 | 1.06 |
| Mn2–O5 | 2.086 | 1 | 0.465 | 1.02 | 1.06 |
| Mn1–O9 | 2.114 | 1 | 0.430 | 1.04 | 1.08 |
| Mn3–O7 | 2.128 | 1 | 0.400 | 1.04 | 1.09 |
| Mn3–O3 | 2.183 | 1 | 0.375 | 1.07 | 1.11 |
| Mn3–O8 | 2.183 | 1 | 0.356 | 1.07 | 1.11 |
| Mn3–O2 | 2.208 | 1 | 0.356 | 1.08 | 1.13 |
| Mn3–O9 | 2.242 | 1 | 0.301 | 1.10 | 1.14 |
| Mn2–O7 | 2.256 | 1 | 0.311 | 1.11 | 1.15 |
| Mn2–O8 | 2.262 | 1 | 0.306 | 1.11 | 1.15 |
| Mn3–O1 | 2.541 | 1 | 0.174 | 1.25 | 1.30 |

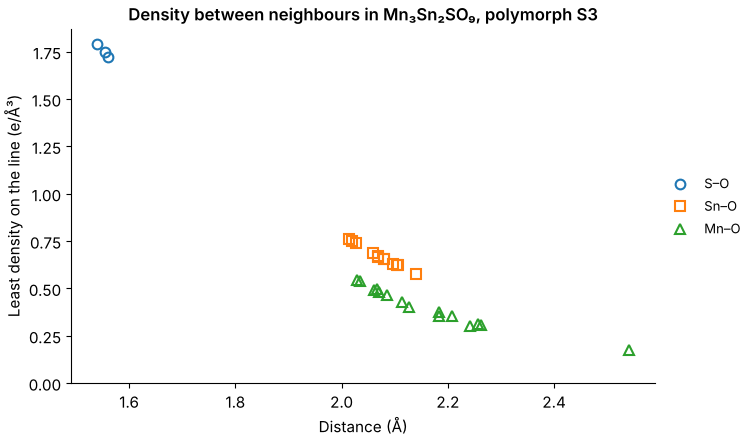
The least electron density on the straight line between each pair of neighbours, against their distance.

This is the density in e/Å³ along the densest contact of each pair of elements, against the share of the way from the first atom to the second.

| Share | S–O, 1.54 Å | Sn–O, 2.01 Å | Mn–O, 2.03 Å |
| --- | --- | --- | --- |
| 0.15 | 43.8 | 33.6 | 21.7 |
| 0.20 | 15.2 | 22.1 | 13.8 |
| 0.25 | 5.44 | 12.3 | 7.21 |
| 0.30 | 2.6 | 5.94 | 3.47 |
| 0.35 | 1.9 | 2.81 | 1.69 |
| 0.40 | 1.79 | 1.46 | 0.911 |
| 0.45 | 1.84 | 0.923 | 0.608 |
| 0.50 | 1.97 | 0.764 | 0.549 |
| 0.55 | 2.2 | 0.808 | 0.639 |
| 0.60 | 2.56 | 1.01 | 0.869 |
| 0.65 | 3.08 | 1.4 | 1.29 |
| 0.70 | 3.8 | 2.04 | 1.97 |
| 0.75 | 4.72 | 3.02 | 3.03 |
| 0.80 | 5.81 | 4.43 | 4.58 |
| 0.85 | 8.31 | 6.23 | 6.55 |

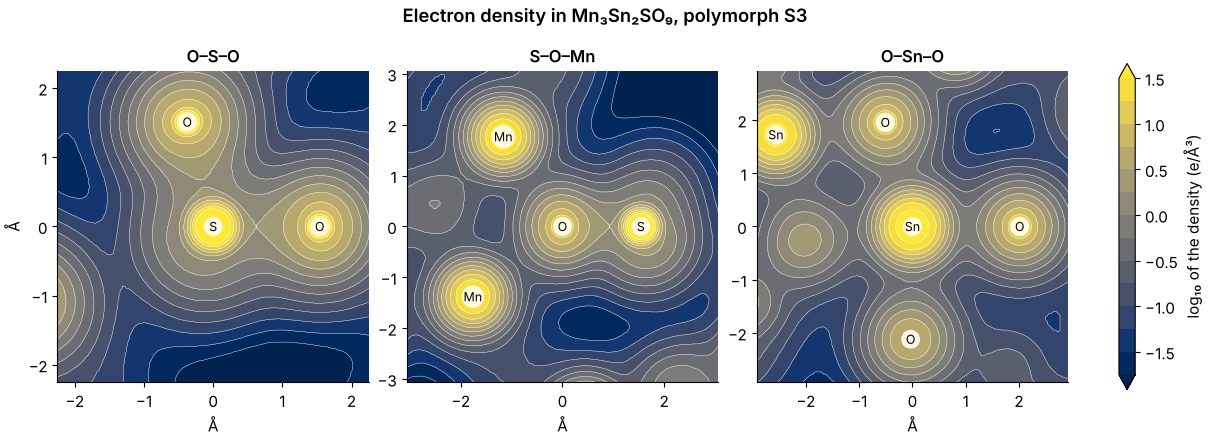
The density of all electrons in planes through O–S–O, S–O–Mn and O–Sn–O, with contours a quarter of a decade apart. Atoms within 0.35 Å of a plane are labelled.

The electron localisation function, ELF, is near 1 where electrons pair, 0.5 in a uniform gas, and near 0 between closed shells. It was found from the smooth valence orbitals, as the mean of the two spins', on a grid of 32×32×54 points, so it is only qualitative near a nucleus, and means nothing inside the cores. These are its values along the same lines.

| Share | S–O | Sn–O | Mn–O |
| --- | --- | --- | --- |
| 0.25 | 0.43 | 0.04 | 0.71 |
| 0.30 | 0.61 | 0.10 | 0.57 |
| 0.35 | 0.73 | 0.18 | 0.37 |
| 0.40 | 0.80 | 0.24 | 0.18 |
| 0.45 | 0.82 | 0.25 | 0.11 |
| 0.50 | 0.83 | 0.29 | 0.20 |
| 0.55 | 0.83 | 0.44 | 0.43 |
| 0.60 | 0.82 | 0.64 | 0.66 |
| 0.65 | 0.80 | 0.78 | 0.81 |
| 0.70 | 0.74 | 0.82 | 0.86 |
| 0.75 | 0.65 | 0.80 | 0.85 |

| Pair | Mean ELF where the density is least |
| --- | --- |
| S–O | 0.80 |
| Sn–O | 0.29 |
| Mn–O | 0.14 |

Its maxima above 0.6 that lie over 0.45 Å from every nucleus mark bonding pairs, lone pairs, or the closed outer shell of an anion or a cation. One this close to a heavy atom can lie inside its core. In a void with almost no density the function is unreliable. Those over 0.5 Å beyond the nearest atom's covalent radius aren't listed. This is the highest beside each site.

| Nearest site | ELF | Fractional position | Distance (Å) | Next nearest | Its distance (Å) |
| --- | --- | --- | --- | --- | --- |
| S | 0.99 | 0.719 0.031 0.519 | 0.82 | O8 | 2.01 |
| O7 | 0.88 | 0.188 0.625 0.426 | 0.58 | S | 1.83 |
| O8 | 0.88 | 0.750 0.625 0.444 | 0.61 | S | 1.82 |
| O9 | 0.88 | 0.656 0.188 0.296 | 0.64 | S | 1.84 |
| O4 | 0.87 | 0.281 0.125 0.667 | 0.60 | Mn2 | 1.95 |
| O6 | 0.87 | 0.594 0.406 0.667 | 0.61 | Mn2 | 1.96 |
| O1 | 0.87 | 0.438 0.875 0.074 | 0.57 | Mn3 | 2.17 |
| O5 | 0.87 | 0.844 0.812 0.685 | 0.60 | Mn2 | 2.17 |
| O3 | 0.87 | 0.562 0.344 0.074 | 0.60 | Mn3 | 1.80 |
| O2 | 0.86 | 0.969 0.438 0.074 | 0.63 | Mn3 | 1.73 |
| Mn3 | 0.72 | 0.719 0.500 0.185 | 0.47 | O2 | 1.78 |
| Mn2 | 0.72 | 0.375 0.781 0.593 | 0.46 | O8 | 1.87 |
| Mn1 | 0.72 | 0.969 0.906 0.093 | 0.46 | O9 | 1.67 |

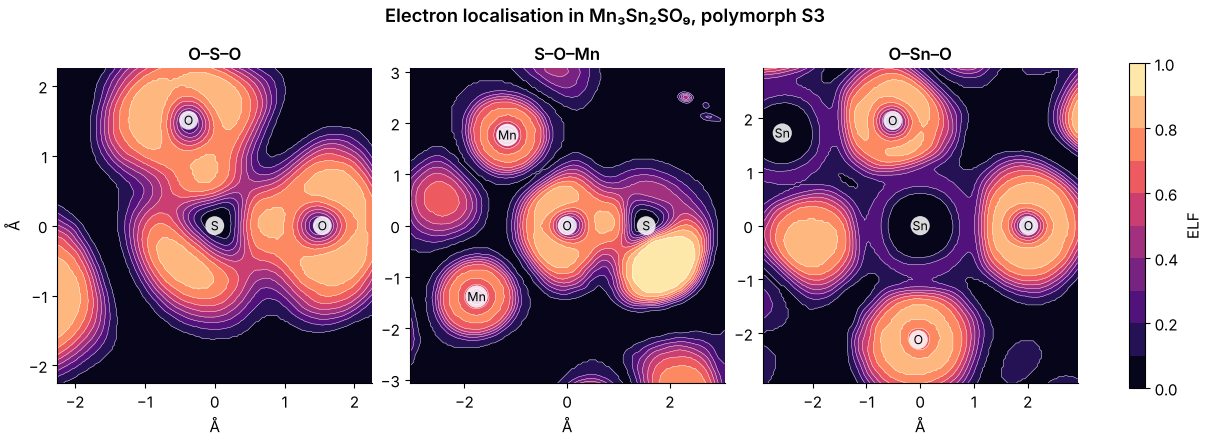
The electron localisation function of the valence electrons in planes through O–S–O, S–O–Mn and O–Sn–O. Atoms within 0.35 Å of a plane are labelled, and values inside their cores mean nothing. Any specks or ragged edges where the density is low are numerical noise.

VASP averages an electron's electrostatic energy in the smooth density over a small sphere round each nucleus. Between atoms of one element, a lower energy tends to bind the core electrons more tightly. It isn't a core level, which also feels exchange and correlation, and the true shape of the atom's own shells inside its sphere. So calculated core levels can split by more or less. These are VASP's values in eV, with the atoms in order of atomic number.

```
 average (electrostatic) potential at core
       1-119.2655       2-119.5211       3-119.4481       4-119.3329       5-119.3182
       6-119.2829       7-120.3364       8-120.3087       9-120.3611      10-143.3074
      11 -93.5194      12 -93.3822      13 -93.9446      14 -81.3251      15 -81.3969
```

| Site | Energy at the core (eV) | Below the element's mean (eV) | Madelung potential of the Bader charges (V) | Of the nominal charges (V) |
| --- | --- | --- | --- | --- |
| Mn1 | -93.519 | -0.10 | -17.31 | -30.11 |
| Mn2 | -93.382 | -0.23 | -16.63 | -41.79 |
| Mn3 | -93.945 | +0.33 | -19.47 | -40.23 |
| Sn1 | -81.325 | -0.04 | -24.47 | -29.89 |
| Sn2 | -81.397 | +0.04 | -24.78 | -30.58 |
| S | -143.307 | 0.00 | -30.63 | -15.62 |
| O1 | -119.266 | -0.42 | +16.15 | +37.05 |
| O2 | -119.521 | -0.17 | +16.59 | +38.14 |
| O3 | -119.448 | -0.24 | +16.54 | +38.50 |
| O4 | -119.333 | -0.35 | +18.01 | +31.56 |
| O5 | -119.318 | -0.37 | +18.16 | +31.33 |
| O6 | -119.283 | -0.40 | +17.93 | +31.99 |
| O7 | -120.336 | +0.65 | +16.27 | +1.46 |
| O8 | -120.309 | +0.62 | +16.23 | +0.81 |
| O9 | -120.361 | +0.67 | +15.91 | +4.38 |

The Madelung potentials are Ewald sums over point charges at the other nuclei. A higher one binds electrons more tightly, but it leaves out the atom's own charge and the shapes of its neighbours, so it need not follow small shifts. Their energy, E = ½ Σ qV, is -16.20 eV per atom with the Bader charges and -36.32 with the nominal ones.

## Thermal expansion and heat capacity of polymorph S3

The phonons here are calculated in the learned interatomic potential that was used for the structure search.

A harmonic crystal doesn't expand. A real one does because its frequencies change with strain, so that straining it can lower the phonons' free energy at the cost of some elastic energy. Two routes are taken. The first expands to first order about the static structure, which gives every direction. The second finds the least of the free energy over several volumes, which also gives the bulk modulus against temperature, but it keeps the static shape of the cell at each volume. Neither includes the change of frequency that the phonons' own amplitudes bring.

### Polymorph S3

The structure (P1, 15 atoms) was taken from DFT and relaxed again in the learned potential, since phonons need a structure at rest in the forces that are used. Its volume went from 13.555 to 13.517 Å³ per atom, a change of −0.3%, and the furthest that an atom moved within the cell was 0.031 Å. The conventional cell is then a = 5.290, b = 5.348 and c = 8.717 Å, with α = 89.0°, β = 72.7° and γ = 60.6°.

The force constants come from moving each of the 15 atoms of the primitive cell by ±0.02 Å along three axes, in a supercell of 3060 atoms whose shortest repeat is 36.8 Å. On a mesh of 14×12×6 wave vectors, which avoids Γ, the frequencies reach 29.72 THz and average 11.13 THz. The lowest is 0.38 THz, so none is imaginary.

The mesh's modes are spread as follows, per atom of the crystal. Each mode is divided among the elements by their shares of its kinetic energy.

| Frequency (THz) | All | O | S | Mn | Sn |
| --- | --- | --- | --- | --- | --- |
| 0.00 to 0.99 | 0.0052 | 0.0013 | 0.0003 | 0.0015 | 0.0022 |
| 0.99 to 1.98 | 0.0692 | 0.0162 | 0.0037 | 0.0270 | 0.0223 |
| 1.98 to 2.97 | 0.1787 | 0.0409 | 0.0101 | 0.0748 | 0.0529 |
| 2.97 to 3.96 | 0.2122 | 0.0730 | 0.0153 | 0.0692 | 0.0546 |
| 3.96 to 4.95 | 0.2762 | 0.0834 | 0.0160 | 0.1244 | 0.0524 |
| 4.95 to 5.94 | 0.1795 | 0.0525 | 0.0068 | 0.0880 | 0.0322 |
| 5.94 to 6.94 | 0.1540 | 0.0663 | 0.0101 | 0.0514 | 0.0261 |
| 6.94 to 7.93 | 0.1926 | 0.0919 | 0.0101 | 0.0605 | 0.0301 |
| 7.93 to 8.92 | 0.1530 | 0.0672 | 0.0098 | 0.0376 | 0.0384 |
| 8.92 to 9.91 | 0.1484 | 0.0732 | 0.0063 | 0.0269 | 0.0421 |
| 9.91 to 10.90 | 0.0439 | 0.0309 | 0.0036 | 0.0074 | 0.0020 |
| 10.90 to 11.89 | 0.1086 | 0.0909 | 0.0007 | 0.0118 | 0.0052 |
| 11.89 to 12.88 | 0.0874 | 0.0781 | 0.0005 | 0.0055 | 0.0033 |
| 12.88 to 13.87 | 0.1313 | 0.1172 | 0.0104 | 0.0020 | 0.0017 |
| 13.87 to 14.86 | 0.1311 | 0.1202 | 0.0067 | 0.0024 | 0.0017 |
| 14.86 to 15.85 | 0.1660 | 0.1528 | 0.0010 | 0.0028 | 0.0095 |
| 15.85 to 16.84 | 0.0972 | 0.0898 | 0.0009 | 0.0015 | 0.0051 |
| 16.84 to 17.83 | 0.1316 | 0.1212 | 0.0014 | 0.0011 | 0.0079 |
| 17.83 to 18.82 | 0.0672 | 0.0611 | 0.0010 | 0.0003 | 0.0048 |
| 18.82 to 19.81 | 0.2000 | 0.1778 | 0.0159 | 0.0022 | 0.0041 |
| 19.81 to 20.81 | 0.0667 | 0.0637 | 0.0004 | 0.0013 | 0.0012 |
| 24.77 to 25.76 | 0.0250 | 0.0143 | 0.0107 | 0.0001 | 0.0000 |
| 25.76 to 26.75 | 0.0417 | 0.0252 | 0.0163 | 0.0001 | 0.0000 |
| 26.75 to 27.74 | 0.0159 | 0.0100 | 0.0058 | 0.0000 | 0.0000 |
| 27.74 to 28.73 | 0.0508 | 0.0326 | 0.0180 | 0.0001 | 0.0001 |
| 28.73 to 29.72 | 0.0667 | 0.0482 | 0.0183 | 0.0001 | 0.0000 |

#### Heat capacity and entropy

With x = hν/kT, a mode adds k·x²eˣ/(eˣ − 1)² to the heat capacity, k[x/(eˣ − 1) − ln(1 − e⁻ˣ)] to the entropy, and hν/2 + kT ln(1 − e⁻ˣ) to the free energy. These are averaged over the mesh, and given per atom. The mean square frequency is 173.63 THz², which corresponds to a Debye temperature of (h/k)·√(5⟨ν²⟩/3) = 816 K.

| T (K) | Free energy (meV) | Energy (meV) | Entropy (k) | Cv (k) | Cv (J/(g K)) |
| --- | --- | --- | --- | --- | --- |
| 0 | 69.05 | 69.05 | 0.0000 | 0.0000 | 0.0000 |
| 30 | 69.02 | 69.15 | 0.0505 | 0.1412 | 0.0304 |
| 40 | 68.95 | 69.32 | 0.1071 | 0.2610 | 0.0563 |
| 50 | 68.83 | 69.60 | 0.1791 | 0.3903 | 0.0842 |
| 75 | 68.22 | 70.79 | 0.3977 | 0.7038 | 0.1518 |
| 100 | 67.10 | 72.61 | 0.6390 | 0.9808 | 0.2115 |
| 125 | 65.46 | 74.99 | 0.8846 | 1.2246 | 0.2641 |
| 150 | 63.29 | 77.87 | 1.1273 | 1.4401 | 0.3106 |
| 200 | 57.42 | 84.87 | 1.5925 | 1.7944 | 0.3870 |
| 250 | 49.62 | 93.20 | 2.0229 | 2.0601 | 0.4443 |
| 300 | 40.04 | 102.52 | 2.4168 | 2.2569 | 0.4867 |
| 350 | 28.84 | 112.58 | 2.7762 | 2.4032 | 0.5183 |
| 400 | 16.16 | 123.18 | 3.1047 | 2.5132 | 0.5420 |
| 450 | 2.13 | 134.20 | 3.4057 | 2.5971 | 0.5601 |
| 500 | −13.15 | 145.53 | 3.6829 | 2.6621 | 0.5741 |
| 600 | −47.07 | 168.90 | 4.1770 | 2.7538 | 0.5939 |
| 700 | −84.95 | 192.90 | 4.6063 | 2.8136 | 0.6068 |
| 800 | −126.31 | 217.33 | 4.9848 | 2.8543 | 0.6156 |
| 900 | −170.75 | 242.06 | 5.3227 | 2.8833 | 0.6218 |
| 1000 | −217.95 | 267.00 | 5.6277 | 2.9045 | 0.6264 |

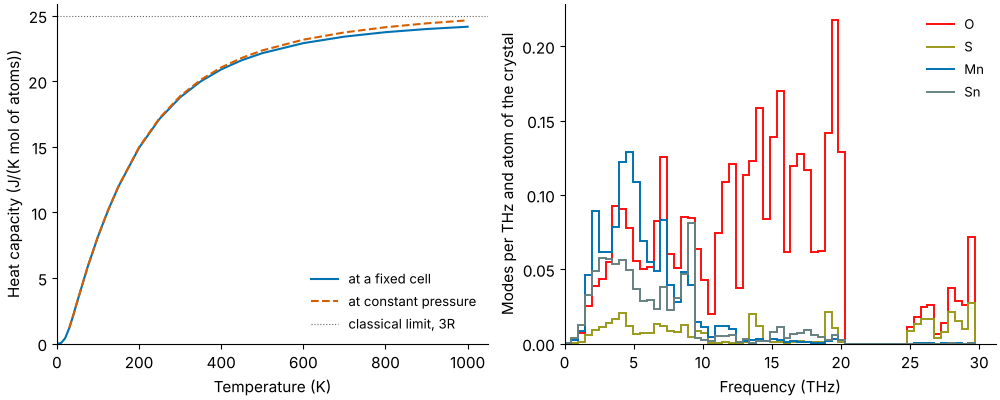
The lattice's heat capacity in S3 (left), and the density of the phonons from which it comes, divided among the elements by their shares of each mode's kinetic energy (right).

#### Stiffness

The cell was strained by ±0.6% in each of the six Voigt directions, with shears as engineering strains, and its atoms were relaxed each time. x, y and z are the Cartesian axes in which the conventional cell's unit vectors are a = (1.000, 0.000, 0.000), b = (0.491, 0.871, 0.000), c = (0.297, −0.146, 0.944). Stresses are in GPa, and positive in tension.

| Strain | xx | yy | zz | yz | xz | xy | Energy (meV/atom) | Largest shift (Å) |
| --- | --- | --- | --- | --- | --- | --- | --- | --- |
| +xx | 1.408 | 0.558 | 0.363 | −0.020 | −0.024 | −0.002 | 0.358 | 0.010 |
| −xx | −1.434 | −0.583 | −0.383 | 0.023 | 0.026 | 0.003 | 0.362 | 0.011 |
| +yy | 0.552 | 0.997 | 0.311 | 0.018 | 0.004 | −0.022 | 0.257 | 0.027 |
| −yy | −0.575 | −1.052 | −0.326 | −0.005 | −0.012 | 0.021 | 0.266 | 0.023 |
| +zz | 0.364 | 0.314 | 0.789 | −0.013 | −0.021 | −0.011 | 0.201 | 0.011 |
| −zz | −0.383 | −0.331 | −0.815 | 0.014 | 0.023 | 0.011 | 0.205 | 0.011 |
| +yz | −0.024 | 0.003 | −0.014 | 0.158 | −0.016 | 0.035 | 0.040 | 0.010 |
| −yz | 0.023 | −0.005 | 0.013 | −0.157 | 0.014 | −0.035 | 0.040 | 0.010 |
| +xz | −0.027 | 0.013 | −0.026 | −0.014 | 0.180 | −0.020 | 0.046 | 0.007 |
| −xz | 0.022 | −0.016 | 0.019 | 0.014 | −0.180 | 0.021 | 0.046 | 0.007 |
| +xy | −0.004 | −0.022 | −0.012 | 0.035 | −0.020 | 0.329 | 0.083 | 0.006 |
| −xy | 0.003 | 0.026 | 0.011 | −0.035 | 0.021 | −0.330 | 0.083 | 0.006 |

Each column of the stiffness is the difference between two such stresses over 0.012. So C₁₁ = (1.408 − (−1.434))/0.012 = 236.8 GPa. Making the matrix symmetric and giving it the relaxed structure's symmetry changes no entry by more than 0.7 GPa.

| C (GPa) | xx | yy | zz | yz | xz | xy |
| --- | --- | --- | --- | --- | --- | --- |
| xx | 236.8 | 94.5 | 62.2 | −3.8 | −4.1 | −0.5 |
| yy | 94.5 | 170.8 | 53.4 | 1.3 | 1.9 | −3.8 |
| zz | 62.2 | 53.4 | 133.7 | −2.2 | −3.7 | −1.9 |
| yz | −3.8 | 1.3 | −2.2 | 26.2 | −2.4 | 5.8 |
| xz | −4.1 | 1.9 | −3.7 | −2.4 | 30.0 | −3.4 |
| xy | −0.5 | −3.8 | −1.9 | 5.8 | −3.4 | 54.9 |

Its least eigenvalue is 24.1 GPa, so it resists every strain. Its inverse is the compliance S, and one over the sum of S's upper left nine entries is the static bulk modulus under even pressure, 97.1 GPa.

#### Grüneisen parameters

The force constants were calculated again in each of the twelve strained cells. A mode with eigenvector e and angular frequency ω then has γᵢ = −⟨e|∂D/∂εᵢ|e⟩/(2ω²) = −∂ln ω/∂εᵢ, where D is the dynamical matrix, and its volume parameter is the mean of γ along x, y and z. The optical modes at Γ are these. Modes within 0.005 THz share their mean. No separate long-range electric term is added to the phonons, so the splitting of longitudinal from transverse optical modes is missing at Γ and rough near it.

| Mode | THz | Mostly | γ xx | γ yy | γ zz | γ volume |
| --- | --- | --- | --- | --- | --- | --- |
| 4 | 2.08 | Mn 55% | 2.42 | 7.88 | 1.75 | 4.02 |
| 5 | 2.84 | O 39% | 3.40 | 1.67 | 3.12 | 2.73 |
| 6 | 3.23 | Mn 53% | 1.02 | 0.18 | 0.19 | 0.47 |
| 7 | 3.45 | O 91% | −6.29 | −2.75 | −2.51 | −3.85 |
| 8 | 4.10 | Mn 62% | 0.45 | 0.61 | 0.14 | 0.40 |
| 9 | 4.12 | Sn 44% | 0.69 | 0.12 | 0.77 | 0.52 |
| 10 | 4.28 | Mn 46% | 0.43 | 0.03 | 0.45 | 0.30 |
| 11 | 4.93 | Mn 41% | 1.52 | 1.44 | 1.63 | 1.53 |
| 12 | 5.27 | Mn 59% | 1.23 | 0.73 | 1.26 | 1.07 |
| 13 | 5.76 | Mn 67% | 1.84 | 0.56 | 1.53 | 1.31 |
| 14 | 6.23 | O 43% | 0.30 | −0.45 | 0.74 | 0.20 |
| 15 | 6.27 | Mn 54% | 1.73 | 1.42 | 2.60 | 1.92 |
| 16 | 6.79 | Mn 49% | 2.59 | 1.46 | 2.77 | 2.28 |
| 17 | 7.18 | Mn 43% | 0.39 | 0.47 | 0.41 | 0.43 |
| 18 | 7.34 | Mn 36% | 0.23 | 0.21 | 0.76 | 0.40 |
| 19 | 7.58 | O 49% | 1.52 | 1.00 | 2.45 | 1.66 |
| 20 | 7.90 | O 42% | 1.90 | 1.53 | 2.03 | 1.82 |
| 21 | 8.60 | Sn 54% | 0.70 | 0.68 | 0.75 | 0.71 |
| 22 | 8.76 | Sn 63% | 0.96 | 0.32 | 0.57 | 0.61 |
| 23 | 9.69 | O 80% | 0.98 | 0.77 | 0.69 | 0.81 |
| 24 | 10.13 | O 73% | 1.01 | 1.41 | 0.82 | 1.08 |
| 25 | 10.50 | O 70% | 0.94 | 1.09 | 0.66 | 0.90 |
| 26 | 11.09 | O 85% | 0.89 | 0.00 | 0.67 | 0.52 |
| 27 | 12.66 | O 94% | 0.87 | 1.33 | 0.63 | 0.94 |
| 28 | 12.97 | O 94% | 0.98 | 0.08 | 0.44 | 0.50 |
| 29 | 13.20 | O 98% | 1.33 | 1.27 | 1.03 | 1.21 |
| 30 | 13.73 | O 83% | 1.10 | 0.24 | 0.43 | 0.59 |
| 31 | 13.88 | O 90% | 0.58 | 0.79 | 0.34 | 0.57 |
| 32 | 14.70 | O 92% | 1.57 | 1.67 | 0.59 | 1.28 |
| 33 | 15.04 | O 91% | 1.56 | 1.13 | 0.63 | 1.11 |
| 34 | 16.13 | O 89% | 1.14 | 1.68 | 0.41 | 1.08 |
| 35 | 16.44 | O 95% | 1.15 | 1.43 | 0.57 | 1.05 |
| 36 | 16.56 | O 91% | 1.30 | 1.15 | 0.17 | 0.88 |
| 37 | 17.07 | O 92% | 1.95 | 1.31 | 0.66 | 1.30 |
| 38 | 18.59 | O 99% | 1.32 | 0.95 | 0.57 | 0.95 |
| 39 | 18.86 | O 95% | 1.06 | 1.22 | 0.68 | 0.98 |
| 40 | 19.22 | O 94% | 1.19 | 1.04 | 0.82 | 1.02 |
| 41 | 19.39 | O 78% | 0.86 | 0.56 | 0.52 | 0.65 |
| 42 | 19.97 | O 96% | 1.16 | 0.96 | 0.65 | 0.92 |
| 43 | 25.03 | O 56% | 1.12 | 0.22 | 0.22 | 0.52 |
| 44 | 26.97 | O 63% | 0.93 | 0.26 | 0.47 | 0.55 |
| 45 | 29.32 | O 74% | 0.54 | 0.31 | 0.51 | 0.46 |

Over the whole mesh, with the branches numbered by frequency at each wave vector:

| Branch | Range (THz) | Mean γ | Its standard deviation | Heat capacity at 300 K (k) | Mostly |
| --- | --- | --- | --- | --- | --- |
| 1 | 0.38 to 2.12 | 1.04 | 0.65 | 0.993 | Mn 47% |
| 2 | 0.41 to 2.69 | 0.26 | 0.61 | 0.991 | Mn 41% |
| 3 | 0.66 to 3.02 | 0.58 | 1.05 | 0.987 | Mn 37% |
| 4 | 2.00 to 3.25 | 0.41 | 0.84 | 0.983 | Mn 36% |
| 5 | 2.45 to 3.53 | 0.29 | 0.76 | 0.978 | Mn 32% |
| 6 | 3.16 to 3.87 | −0.03 | 0.53 | 0.973 | Mn 36% |
| 7 | 3.44 to 4.16 | −0.33 | 1.19 | 0.969 | O 41% |
| 8 | 3.77 to 4.31 | 0.36 | 0.43 | 0.965 | Mn 37% |
| 9 | 4.08 to 4.52 | 0.43 | 0.31 | 0.961 | Mn 43% |
| 10 | 4.32 to 4.82 | 0.48 | 0.30 | 0.957 | Mn 46% |
| 11 | 4.45 to 5.08 | 0.72 | 0.35 | 0.952 | Mn 50% |
| 12 | 4.70 to 5.33 | 0.77 | 0.30 | 0.947 | Mn 51% |
| 13 | 4.97 to 5.78 | 0.91 | 0.28 | 0.940 | Mn 54% |
| 14 | 5.43 to 6.24 | 1.25 | 0.63 | 0.930 | Mn 41% |
| 15 | 5.71 to 6.68 | 1.48 | 0.42 | 0.922 | O 40% |
| 16 | 6.41 to 7.07 | 1.70 | 0.47 | 0.909 | O 48% |
| 17 | 6.79 to 7.33 | 1.54 | 0.55 | 0.901 | O 49% |
| 18 | 7.07 to 7.54 | 1.23 | 0.39 | 0.895 | O 49% |
| 19 | 7.25 to 7.89 | 1.19 | 0.32 | 0.885 | O 46% |
| 20 | 7.85 to 8.61 | 1.07 | 0.37 | 0.866 | O 43% |
| 21 | 8.34 to 8.82 | 1.15 | 0.35 | 0.855 | O 43% |
| 22 | 8.73 to 9.22 | 0.95 | 0.33 | 0.845 | O 45% |
| 23 | 8.98 to 9.73 | 0.78 | 0.14 | 0.836 | O 43% |
| 24 | 9.76 to 10.14 | 1.02 | 0.02 | 0.815 | O 69% |
| 25 | 10.50 to 11.54 | 0.94 | 0.13 | 0.772 | O 78% |
| 26 | 11.10 to 12.00 | 0.61 | 0.16 | 0.754 | O 88% |
| 27 | 11.95 to 12.69 | 0.66 | 0.15 | 0.733 | O 89% |
| 28 | 12.81 to 13.21 | 1.13 | 0.27 | 0.705 | O 95% |
| 29 | 13.17 to 13.83 | 0.68 | 0.11 | 0.684 | O 84% |
| 30 | 13.72 to 14.09 | 0.62 | 0.09 | 0.671 | O 89% |
| 31 | 13.89 to 14.79 | 0.77 | 0.11 | 0.655 | O 94% |
| 32 | 14.74 to 15.31 | 1.14 | 0.08 | 0.630 | O 92% |
| 33 | 14.97 to 15.69 | 1.11 | 0.08 | 0.616 | O 92% |
| 34 | 15.48 to 16.31 | 1.10 | 0.15 | 0.600 | O 91% |
| 35 | 16.28 to 16.81 | 1.02 | 0.07 | 0.577 | O 93% |
| 36 | 16.63 to 17.35 | 1.01 | 0.08 | 0.556 | O 93% |
| 37 | 17.12 to 18.02 | 1.08 | 0.08 | 0.540 | O 91% |
| 38 | 18.04 to 18.68 | 1.01 | 0.03 | 0.511 | O 91% |
| 39 | 18.87 to 19.32 | 0.72 | 0.14 | 0.482 | O 83% |
| 40 | 19.21 to 19.62 | 0.88 | 0.06 | 0.474 | O 93% |
| 41 | 19.38 to 19.76 | 0.88 | 0.10 | 0.466 | O 90% |
| 42 | 19.90 to 20.17 | 0.90 | 0.04 | 0.453 | O 96% |
| 43 | 25.06 to 26.68 | 0.53 | 0.03 | 0.281 | O 59% |
| 44 | 26.97 to 28.50 | 0.51 | 0.03 | 0.233 | O 64% |
| 45 | 29.19 to 29.72 | 0.45 | 0.00 | 0.206 | O 72% |

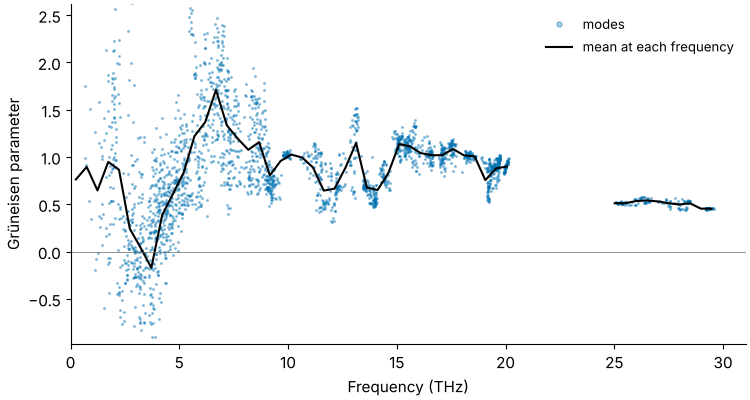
The volume Grüneisen parameters of 2,500 modes of S3 picked at random from the mesh, of which 18 lie outside the plot. A positive one softens as the crystal swells. Modes with a negative one hold 8.4% of the heat capacity at 300 K.

#### Expansion to first order

Warming at a fixed cell builds up a thermal pressure, positive in compression, whose slope with temperature is Σ c·γᵢ/V over the modes, where c is a mode's heat capacity. Letting the cell yield turns that into α = S·Σ c·γ/V. At 300 K, Cv = 2.2569 k per atom and V = 13.517 Å³ per atom, so Cv/V = 2.3052 MPa/K.

| Direction | γ, weighted by heat capacity | Thermal pressure's slope (MPa/K) | α (10⁻⁶/K) |
| --- | --- | --- | --- |
| xx | 0.867 | 1.999 | 3.45 |
| yy | 0.788 | 1.816 | 5.81 |
| zz | 0.793 | 1.828 | 9.62 |
| yz | −0.111 | −0.255 | −8.98 |
| xz | −0.010 | −0.022 | −0.05 |
| xy | −0.014 | −0.033 | 1.12 |

The first three add up to a volume coefficient of 18.9×10⁻⁶/K, and the shears are engineering strains. The tensor's principal values are 2.6, 3.7, 12.6×10⁻⁶/K. Zero-point motion alone swells the static cell by 0.65% in volume. The heat capacity at constant pressure adds T·V·α·C·α, which is 0.0110 k per atom at 300 K.

| T (K) | γ = αBV/Cv | α along a (10⁻⁶/K) | along b | along c | α volume | Volume over the static one (%) | Cp (J/(K mol of atoms)) |
| --- | --- | --- | --- | --- | --- | --- | --- |
| 30 | 0.634 | −0.54 | 1.08 | 0.96 | 0.94 | 0.650 | 1.174 |
| 40 | 0.577 | −0.75 | 1.51 | 1.54 | 1.58 | 0.651 | 2.170 |
| 50 | 0.581 | −0.81 | 1.80 | 2.17 | 2.38 | 0.653 | 3.246 |
| 75 | 0.656 | −0.54 | 2.29 | 3.91 | 4.86 | 0.662 | 5.855 |
| 100 | 0.717 | −0.02 | 2.70 | 5.46 | 7.39 | 0.677 | 8.162 |
| 125 | 0.752 | 0.56 | 3.14 | 6.67 | 9.68 | 0.699 | 10.194 |
| 150 | 0.772 | 1.12 | 3.60 | 7.59 | 11.68 | 0.726 | 11.994 |
| 200 | 0.789 | 2.10 | 4.48 | 8.84 | 14.89 | 0.792 | 14.959 |
| 250 | 0.795 | 2.87 | 5.19 | 9.63 | 17.21 | 0.873 | 17.192 |
| 300 | 0.796 | 3.45 | 5.72 | 10.17 | 18.88 | 0.963 | 18.856 |
| 350 | 0.795 | 3.89 | 6.11 | 10.55 | 20.09 | 1.061 | 20.101 |
| 400 | 0.794 | 4.22 | 6.40 | 10.83 | 20.98 | 1.164 | 21.045 |
| 450 | 0.793 | 4.48 | 6.62 | 11.04 | 21.65 | 1.270 | 21.771 |
| 500 | 0.792 | 4.67 | 6.78 | 11.20 | 22.17 | 1.380 | 22.341 |
| 600 | 0.790 | 4.95 | 7.02 | 11.42 | 22.88 | 1.606 | 23.161 |
| 700 | 0.789 | 5.13 | 7.16 | 11.56 | 23.35 | 1.837 | 23.715 |
| 800 | 0.788 | 5.26 | 7.26 | 11.66 | 23.66 | 2.072 | 24.109 |
| 900 | 0.788 | 5.35 | 7.33 | 11.73 | 23.88 | 2.310 | 24.405 |
| 1000 | 0.787 | 5.41 | 7.38 | 11.78 | 24.04 | 2.549 | 24.636 |

Under 30 K the mesh is too coarse for the few modes that count.

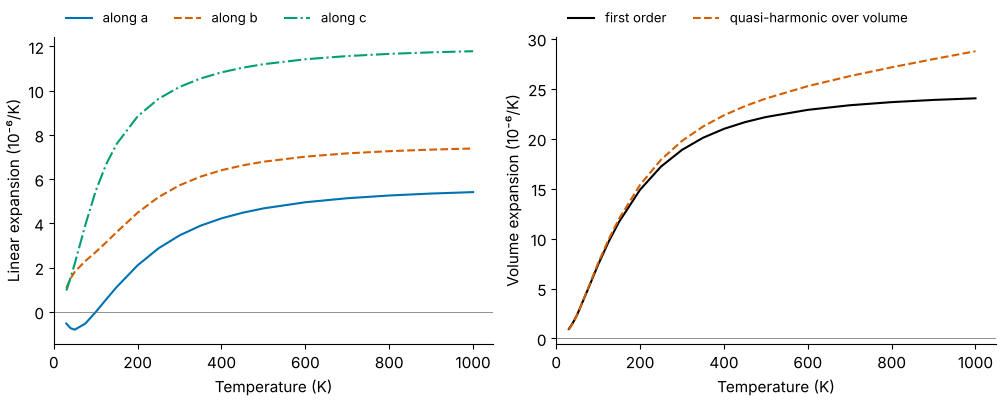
The coefficients of thermal expansion of S3, along the conventional cell's axes to first order (left) and of its volume (right). The quasi-harmonic curve ends where its least free energy leaves the volumes in the fit, or at 1,000 K.

#### The quasi-harmonic approximation over volume

At each of these volumes the cell's shape and the atoms were relaxed in the static potential, and the phonons were calculated again. Energies are in meV per atom, the static one being measured from the static minimum.

| Change (%) | Volume (Å³/atom) | Static energy | Static pressure (GPa) | Lowest mode (THz) | Mean (THz) | Phonons' free energy at 0 K | 300 K | 600 K | 900 K | In the fit |
| --- | --- | --- | --- | --- | --- | --- | --- | --- | --- | --- |
| −3.5 | 13.044 | 5.40 | 3.789 | 0.37 | 11.441 | 70.97 | 42.72 | −42.70 | −164.51 | yes |
| −2.0 | 13.247 | 1.71 | 2.064 | 0.38 | 11.303 | 70.12 | 41.53 | −44.63 | −167.26 | yes |
| −1.0 | 13.382 | 0.42 | 1.002 | 0.38 | 11.214 | 69.56 | 40.73 | −45.97 | −169.18 | yes |
| 0.0 | 13.517 | 0.00 | 0.000 | 0.38 | 11.131 | 69.05 | 40.04 | −47.07 | −170.75 | yes |
| 1.0 | 13.652 | 0.40 | −0.937 | 0.37 | 11.043 | 68.50 | 39.14 | −48.60 | −172.97 | yes |
| 2.0 | 13.787 | 1.56 | −1.805 | 0.37 | 10.962 | 68.00 | 38.38 | −49.90 | −174.84 | yes |
| 3.5 | 13.990 | 4.61 | −2.994 | 0.35 | 10.847 | 67.29 | 37.30 | −51.71 | −177.45 | yes |
| 5.0 | 14.193 | 9.09 | −4.073 | 0.35 | 10.739 | 66.62 | 36.30 | −53.40 | −179.89 | yes |
| 7.0 | 14.463 | 17.07 | −5.312 | 0.30 | 10.592 | 65.71 | 34.62 | −56.36 | −184.21 | yes |
| 9.5 | 14.801 | 17.86 | −3.245 | 0.27 | 10.801 | 67.01 | 35.51 | −55.43 | −183.10 | no |

Modes that are imaginary or under 0.1 THz are left out of the sums, and take their entropy with them. So the fit uses the longest run of volumes round the static one in which a real lowest mode keeps a third of its frequency, the share that is left out changes by under 0.05%, the cell relaxed, and the results lie on smooth curves.

The static energy is fitted by a third-order Birch–Murnaghan curve, which gives the calculated pressures within 0.04 GPa, and the phonons' free energy by a parabola, which misses it at 300 K by at most 0.127 meV per atom. Their sum F is least at the equilibrium volume. There B = V·∂²F/∂V², α = (∂s/∂V)/B with s the entropy, and Cp = Cv + T·V·B·α².

| T (K) | Volume (Å³/atom) | B (GPa) | α volume (10⁻⁶/K) | The same to first order | Cp (J/(K mol of atoms)) |
| --- | --- | --- | --- | --- | --- |
| 0 | 13.6044 | 94.5 | 0.0 | 0.0 | 0.000 |
| 50 | 13.6051 | 94.4 | 2.4 | 2.4 | 3.277 |
| 75 | 13.6062 | 94.3 | 4.9 | 4.9 | 5.901 |
| 100 | 13.6083 | 94.0 | 7.6 | 7.4 | 8.216 |
| 125 | 13.6115 | 93.8 | 9.9 | 9.7 | 10.254 |
| 150 | 13.6150 | 93.5 | 12.0 | 11.7 | 12.057 |
| 200 | 13.6246 | 92.9 | 15.4 | 14.9 | 15.025 |
| 250 | 13.6360 | 92.2 | 17.9 | 17.2 | 17.257 |
| 300 | 13.6487 | 91.5 | 19.8 | 18.9 | 18.918 |
| 350 | 13.6626 | 90.8 | 21.2 | 20.1 | 20.159 |
| 400 | 13.6775 | 90.0 | 22.3 | 21.0 | 21.101 |
| 450 | 13.6931 | 89.3 | 23.3 | 21.7 | 21.825 |
| 500 | 13.7094 | 88.5 | 24.0 | 22.2 | 22.394 |
| 600 | 13.7435 | 87.0 | 25.3 | 22.9 | 23.215 |
| 700 | 13.7786 | 85.4 | 26.3 | 23.3 | 23.774 |
| 800 | 13.8155 | 83.8 | 27.1 | 23.7 | 24.178 |
| 900 | 13.8538 | 82.2 | 28.0 | 23.9 | 24.487 |
| 1000 | 13.8932 | 80.6 | 28.8 | 24.0 | 24.735 |

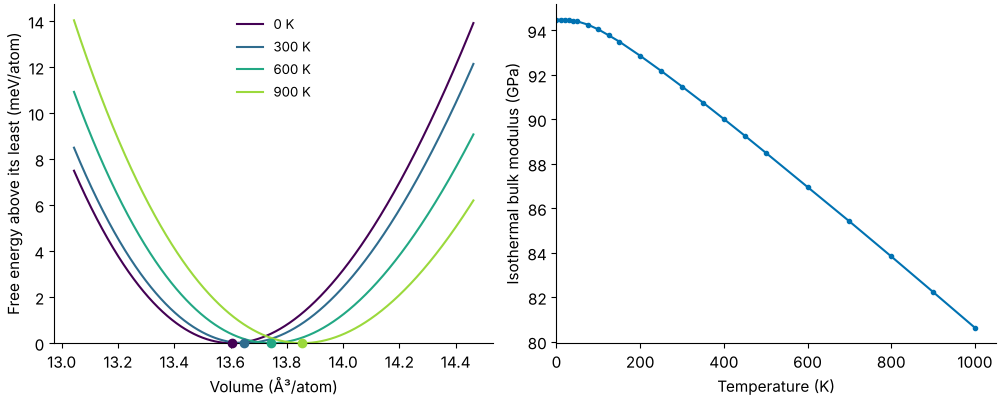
The fitted quasi-harmonic free energy of S3 against volume, each curve measured from its own lowest value, with a dot on each minimum that lies inside the range (left). The bulk modulus is the curvature at the minimum (right).

#### Error bars

The first-order calculation was repeated with a supercell of 1380 atoms, a mesh of 10×10×6 and strains of ±1.0%. Its lowest mode is 0.38 THz. At 300 K the two runs give the following.

| Run | α along a (10⁻⁶/K) | along b | along c | α volume | γ = αBV/Cv | Static B (GPa) | Cp (J/(K mol of atoms)) | Entropy (J/(K mol of atoms)) |
| --- | --- | --- | --- | --- | --- | --- | --- | --- |
| Main | 3.45 | 5.72 | 10.17 | 18.88 | 0.80 | 97.14 | 18.86 | 20.09 |
| Repeated | 3.25 | 5.89 | 9.88 | 19.00 | 0.80 | 96.94 | 18.86 | 20.10 |

The fit over volume was repeated without an outer volume.

| Fit | B (GPa) | α volume (10⁻⁶/K) |
| --- | --- | --- |
| All volumes | 91.48 | 19.78 |
| Without the smallest | 91.46 | 19.67 |
| Without the largest | 92.75 | 19.15 |

| Value | Source | Arithmetic | Change |
| --- | --- | --- | --- |
| Volume expansion, first order (10⁻⁶/K) | supercell, mesh and strain | 19.00 − 18.88 | 0.12 |
| Volume expansion, first order (10⁻⁶/K) | the two theories | 19.78 − 18.88 | 0.90 |
| Volume expansion, quasi-harmonic over volume (10⁻⁶/K) | the two theories | 18.88 − 19.78 | −0.90 |
| Volume expansion, quasi-harmonic over volume (10⁻⁶/K) | the fit's range | 19.15 − 19.78 | −0.63 |
| Grüneisen parameter, αBV/Cv | supercell, mesh and strain | 0.80 − 0.80 | 0.00 |
| Grüneisen parameter, αBV/Cv | the two theories | 0.90 × 0.0421, which is BV/Cv in 10⁶ K | 0.04 |
| Cp (J/(K mol of atoms)) | supercell, mesh and strain | 18.86 − 18.86 | 0.00 |
| Cp (J/(K mol of atoms)) | the expansion's bar | 2 × 0.91/18.88 × 0.09, which is Cp − Cv | 0.01 |
| Vibrational entropy (J/(K mol of atoms)) | supercell, mesh and strain | 20.10 − 20.09 | 0.01 |
| Static bulk modulus (GPa) | supercell, mesh and strain | 96.94 − 97.14 | −0.20 |
| Bulk modulus, quasi-harmonic over volume (GPa) | the fit's range | 92.75 − 91.48 | 1.27 |

A value's bar is the root of the sum of the squares of its changes, and at least one in the last place that is printed.

### The polymorph's values

| At 300 K | Value | Error bar | The bar covers |
| --- | --- | --- | --- |
| Volume expansion, first order (10⁻⁶/K) | 18.9 | ±0.9 | supercell, mesh and strain; the two theories |
| Volume expansion, quasi-harmonic over volume (10⁻⁶/K) | 19.8 | ±1.1 | the two theories; the fit's range |
| Grüneisen parameter, αBV/Cv | 0.80 | ±0.04 | supercell, mesh and strain; the two theories |
| Cp (J/(K mol of atoms)) | 18.86 | ±0.01 | supercell, mesh and strain; the expansion's bar |
| Vibrational entropy (J/(K mol of atoms)) | 20.09 | ±0.01 | supercell, mesh and strain |
| Static bulk modulus (GPa) | 97.1 | ±0.2 | supercell, mesh and strain |
| Bulk modulus, quasi-harmonic over volume (GPa) | 91.5 | ±1.3 | the fit's range |
| Cp (J/(g K)) | 0.489 | ±0.001 | supercell, mesh and strain; the expansion's bar |
| Debye temperature of the hot limit, from the mean square frequency (K) | 816 | not calculated | nothing |

The linear expansion of S3 at 300 K, to first order and in 10⁻⁶/K, is:

| Run | Along a | Along b | Along c | Least principal value | Middle | Greatest |
| --- | --- | --- | --- | --- | --- | --- |
| Main | 3.5 | 5.7 | 10.2 | 2.6 | 3.7 | 12.6 |
| Repeated with other settings | 3.2 | 5.9 | 9.9 | 3.1 | 3.7 | 12.2 |

No bar covers anharmonicity beyond the quasi-harmonic level or the functional's error. The potential has no spins, so magnetic order, its heat capacity and its coupling to the lattice are left out. No separate long-range electric term is added to the phonons, so the splitting of longitudinal from transverse optical modes is missing at Γ and rough near it. Values above room temperature assume that the phase survives.

## Thermal conductivity of the lattice of polymorph S3

The phonons here are calculated in the learned interatomic potential that was used for the structure search.

Phonons carry heat in two ways. Each mode travels as a particle until it is scattered, which gives κ = Σ c·v·v·τ/V from its heat capacity c, group velocity v and lifetime τ. Where branches lie closer together than their widths, heat also passes between them like a wave. That second part, the coherence, comes from the terms of the Green–Kubo formula that join two different branches at one wave vector, each weighted by a Lorentzian of their difference in frequency with the sum of their widths. It is negligible in simple crystals, but its share grows with temperature, and it can dominate in large or soft cells. Both need the modes' widths, and so the cubic part of the energy.

### Polymorph S3

The structure (15 atoms in the primitive cell) is at rest in the potential, and its harmonic constants come from a supercell of 3060 atoms.

#### How anharmonic it is

Six supercells were drawn at each temperature from the harmonic phonons' own distribution of displacements, with zero-point motion and without modes under 0.3 THz. The measure is the rms of the force that the harmonic constants miss, over the rms of the whole force. The test's supercell is smaller than the phonons', and has harmonic constants of its own. Perturbation theory is taken here to be rough where that passes 0.4.

| T (K) | All atoms | O | S | Mn | Sn |
| --- | --- | --- | --- | --- | --- |
| 100 | 0.187 | 0.182 | 0.184 | 0.233 | 0.192 |
| 300 | 0.232 | 0.232 | 0.209 | 0.318 | 0.208 |
| 600 | 0.313 | 0.318 | 0.276 | 0.395 | 0.277 |

#### Third-order force constants

Each atom of the primitive cell was moved by ±0.03 Å along each axis, together with each atom within 5.50 Å of it, in a supercell of 165 atoms. That took 29,412 supercells. From the force F on a third atom, Φ = −[F(+,+) − F(+,−) − F(−,+) + F(−,−)]/(4h²), where h is the step. The constants were kept for the 21,777 ordered sets of three atoms, the first in the primitive cell, that all lie within that range of one another. They should not depend on the order of the three, and averaging over the orders changed them by 0.36%. They should also sum to zero over any one atom, since moving the whole crystal costs nothing. The cut-off breaks that rule slightly, and restoring it changed them by 0.40%.

#### Widths

A mode decays into two others, or merges with one, at a rate given by the golden rule, and its width is that rate over 2π. The sum runs over a mesh of 500 wave vectors, of which 252 are distinct, with tetrahedra for the conservation of energy. Natural isotopes add a width that doesn't depend on temperature. Widths here are full widths in THz, and a lifetime is τ = 1/(2π × width). These are the optical modes at Γ. The rule fails for a mode that is wider than its frequency, and overstates the isotopes' width in a flat branch. No separate long-range electric term is added to the phonons, so the splitting of longitudinal from transverse optical modes is missing at Γ and rough near it.

| Mode | THz | Width at 100 K | 300 K | 600 K | From isotopes | Lifetime at 300 K (ps) |
| --- | --- | --- | --- | --- | --- | --- |
| 4 | 2.08 | 0.0147 | 0.0574 | 0.1193 | 0.0000 | 2.77 |
| 5 | 2.84 | 0.0217 | 0.0977 | 0.2066 | 0.0002 | 1.63 |
| 6 | 3.23 | 0.0139 | 0.0670 | 0.1435 | 0.0003 | 2.36 |
| 7 | 3.45 | 0.0123 | 0.0519 | 0.1085 | 0.0001 | 3.06 |
| 8 | 4.10 | 0.0191 | 0.0972 | 0.2139 | 0.0001 | 1.64 |
| 9 | 4.12 | 0.0211 | 0.0907 | 0.1979 | 0.0006 | 1.74 |
| 10 | 4.28 | 0.0308 | 0.1174 | 0.2498 | 0.0005 | 1.35 |
| 11 | 4.93 | 0.0400 | 0.1445 | 0.2990 | 0.0003 | 1.10 |
| 12 | 5.27 | 0.0358 | 0.1406 | 0.3006 | 0.0001 | 1.13 |
| 13 | 5.76 | 0.0401 | 0.1346 | 0.2775 | 0.0001 | 1.18 |
| 14 | 6.23 | 0.0440 | 0.1595 | 0.3337 | 0.0004 | 0.995 |
| 15 | 6.27 | 0.0404 | 0.1607 | 0.3410 | 0.0003 | 0.989 |
| 16 | 6.79 | 0.0572 | 0.2294 | 0.4849 | 0.0006 | 0.692 |
| 17 | 7.18 | 0.0360 | 0.1281 | 0.2692 | 0.0014 | 1.23 |
| 18 | 7.34 | 0.0332 | 0.1139 | 0.2376 | 0.0020 | 1.37 |
| 19 | 7.58 | 0.0492 | 0.1564 | 0.3215 | 0.0013 | 1.01 |
| 20 | 7.90 | 0.0827 | 0.2686 | 0.5501 | 0.0001 | 0.592 |
| 21 | 8.60 | 0.0593 | 0.1770 | 0.3605 | 0.0047 | 0.876 |
| 22 | 8.76 | 0.0395 | 0.1175 | 0.2406 | 0.0053 | 1.30 |
| 23 | 9.69 | 0.0799 | 0.2333 | 0.4774 | 0.0001 | 0.682 |
| 24 | 10.13 | 0.0934 | 0.2981 | 0.6194 | 0.0008 | 0.532 |
| 25 | 10.50 | 0.0680 | 0.2434 | 0.5129 | 0.0000 | 0.654 |
| 26 | 11.09 | 0.1129 | 0.3703 | 0.7652 | 0.0007 | 0.429 |
| 27 | 12.66 | 0.0811 | 0.2489 | 0.5124 | 0.0000 | 0.639 |
| 28 | 12.97 | 0.0712 | 0.2223 | 0.4604 | 0.0019 | 0.710 |
| 29 | 13.20 | 0.1110 | 0.3493 | 0.7200 | 0.0018 | 0.453 |
| 30 | 13.73 | 0.0942 | 0.1961 | 0.3774 | 0.0093 | 0.775 |
| 31 | 13.88 | 0.2208 | 0.4572 | 0.8760 | 0.0052 | 0.344 |
| 32 | 14.70 | 0.0873 | 0.2395 | 0.4854 | 0.0002 | 0.664 |
| 33 | 15.04 | 0.1347 | 0.3487 | 0.6959 | 0.0044 | 0.451 |
| 34 | 16.13 | 0.1037 | 0.2302 | 0.4443 | 0.0015 | 0.687 |
| 35 | 16.44 | 0.1196 | 0.2657 | 0.5129 | 0.0039 | 0.590 |
| 36 | 16.56 | 0.1803 | 0.3802 | 0.7238 | 0.0056 | 0.413 |
| 37 | 17.07 | 0.1312 | 0.2855 | 0.5489 | 0.0075 | 0.543 |
| 38 | 18.59 | 0.1070 | 0.1988 | 0.3666 | 0.0030 | 0.789 |
| 39 | 18.86 | 0.1464 | 0.2796 | 0.5178 | 0.0000 | 0.569 |
| 40 | 19.22 | 0.2113 | 0.3852 | 0.7076 | 0.0056 | 0.407 |
| 41 | 19.39 | 0.0949 | 0.3503 | 0.8363 | 0.0032 | 0.450 |
| 42 | 19.97 | 0.1288 | 0.2336 | 0.4297 | 0.0207 | 0.626 |
| 43 | 25.03 | 0.0950 | 0.1940 | 0.3696 | 0.0004 | 0.819 |
| 44 | 26.97 | 0.0772 | 0.1330 | 0.2396 | 0.0000 | 1.20 |
| 45 | 29.32 | 0.1177 | 0.1777 | 0.3015 | 0.0757 | 0.628 |

Over the whole mesh at 300 K, with the branches numbered by frequency and the means weighted by heat capacity:

| Branch | Mean THz | Heat capacity (kJ/(m³ K)) | Mean speed (km/s) | Mean width (THz) | Particle conductivity (mW/(m K)) |
| --- | --- | --- | --- | --- | --- |
| 1 | 1.76 | 67.5 | 1.136 | 0.0489 | 482.1 |
| 2 | 2.06 | 67.3 | 1.463 | 0.0398 | 781.4 |
| 3 | 2.44 | 67.1 | 1.251 | 0.0395 | 431.2 |
| 4 | 2.84 | 66.9 | 1.159 | 0.0436 | 208.5 |
| 5 | 3.21 | 66.6 | 0.918 | 0.0519 | 79.5 |
| 6 | 3.58 | 66.3 | 0.750 | 0.0607 | 61.5 |
| 7 | 3.84 | 66.0 | 0.783 | 0.0681 | 44.5 |
| 8 | 4.08 | 65.7 | 0.706 | 0.0894 | 30.8 |
| 9 | 4.31 | 65.5 | 0.648 | 0.0870 | 22.3 |
| 10 | 4.55 | 65.2 | 0.727 | 0.0822 | 31.9 |
| 11 | 4.81 | 64.8 | 0.660 | 0.0963 | 23.4 |
| 12 | 5.06 | 64.5 | 0.768 | 0.0967 | 31.9 |
| 13 | 5.39 | 64.0 | 0.946 | 0.1021 | 40.4 |
| 14 | 5.85 | 63.3 | 0.814 | 0.1147 | 26.8 |
| 15 | 6.21 | 62.8 | 1.110 | 0.1393 | 44.6 |
| 16 | 6.73 | 61.9 | 0.760 | 0.2028 | 14.8 |
| 17 | 7.03 | 61.3 | 0.672 | 0.2085 | 9.8 |
| 18 | 7.27 | 60.9 | 0.525 | 0.1977 | 6.9 |
| 19 | 7.60 | 60.3 | 0.670 | 0.1615 | 11.4 |
| 20 | 8.27 | 59.0 | 0.731 | 0.1784 | 11.0 |
| 21 | 8.63 | 58.2 | 0.495 | 0.2412 | 4.1 |
| 22 | 8.97 | 57.5 | 0.545 | 0.2408 | 5.2 |
| 23 | 9.25 | 56.9 | 0.667 | 0.2077 | 7.5 |
| 24 | 9.91 | 55.5 | 0.317 | 0.2453 | 1.5 |
| 25 | 11.16 | 52.5 | 0.916 | 0.2559 | 11.5 |
| 26 | 11.67 | 51.3 | 0.777 | 0.2726 | 7.8 |
| 27 | 12.25 | 49.9 | 0.497 | 0.2581 | 3.5 |
| 28 | 13.03 | 48.0 | 0.487 | 0.3890 | 2.3 |
| 29 | 13.60 | 46.6 | 0.491 | 0.2559 | 4.4 |
| 30 | 13.95 | 45.7 | 0.349 | 0.4046 | 1.4 |
| 31 | 14.38 | 44.6 | 0.767 | 0.3100 | 6.8 |
| 32 | 15.06 | 42.9 | 0.646 | 0.3034 | 4.0 |
| 33 | 15.44 | 41.9 | 0.758 | 0.2834 | 6.9 |
| 34 | 15.86 | 40.9 | 0.904 | 0.3212 | 6.7 |
| 35 | 16.51 | 39.3 | 0.584 | 0.2745 | 3.4 |
| 36 | 17.07 | 37.9 | 0.535 | 0.3445 | 2.7 |
| 37 | 17.52 | 36.8 | 0.670 | 0.3534 | 4.6 |
| 38 | 18.34 | 34.8 | 0.597 | 0.2484 | 3.0 |
| 39 | 19.17 | 32.8 | 0.348 | 0.2766 | 1.0 |
| 40 | 19.41 | 32.3 | 0.367 | 0.3182 | 0.9 |
| 41 | 19.62 | 31.8 | 0.351 | 0.2863 | 0.9 |
| 42 | 20.02 | 30.9 | 0.227 | 0.2360 | 0.4 |
| 43 | 25.89 | 19.1 | 1.597 | 0.2094 | 19.0 |
| 44 | 27.96 | 15.9 | 1.270 | 0.2061 | 11.4 |
| 45 | 29.29 | 14.0 | 0.352 | 0.4866 | 0.6 |

The heat capacity comes to 2.30 MJ/(m³ K), and the last column to 2.52 W/(m K). The mean mode moves at 0.75 km/s and has a width of 0.18 THz, against a mean spacing between branches of 29.72/45 = 0.66 THz. Weighted by the particle conductivity, the median speed is 2.54 km/s, the median lifetime 8.3 ps and the median mean free path 22 nm.

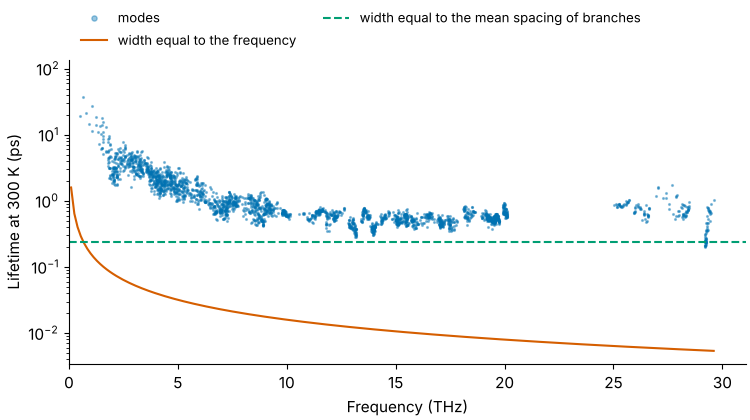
The lifetimes at 300 K of 2,500 modes of S3, picked at random from the mesh's distinct wave vectors. Modes below the dashed line overlap their neighbours, as do some above it where branches crowd. Below the solid line a mode would hardly oscillate, and none of those drawn lies there.

#### The conductivity

Conductivities are in W/(m K). x, y and z are the Cartesian axes in which the conventional cell's unit vectors are a = (1.000, 0.000, 0.000), b = (0.491, 0.871, 0.000), c = (0.297, −0.146, 0.944).

| T (K) | xx | yy | zz | yz | xz | xy | Mean as particles | Mean between branches | Mean in total | Width ÷ frequency, capped at 100%, mean by heat capacity |
| --- | --- | --- | --- | --- | --- | --- | --- | --- | --- | --- |
| 50 | 36.823 | 29.049 | 18.212 | 0.785 | −0.576 | −1.160 | 28.022 | 0.006 | 28.028 | 0.2% |
| 100 | 12.403 | 10.002 | 5.426 | 0.179 | −0.040 | −0.347 | 9.231 | 0.046 | 9.277 | 0.5% |
| 150 | 7.462 | 6.057 | 3.167 | 0.098 | −0.006 | −0.197 | 5.457 | 0.105 | 5.562 | 1.0% |
| 200 | 5.462 | 4.433 | 2.288 | 0.066 | −0.001 | −0.137 | 3.896 | 0.165 | 4.061 | 1.3% |
| 300 | 3.758 | 3.034 | 1.551 | 0.036 | 0.001 | −0.083 | 2.516 | 0.265 | 2.781 | 2.1% |
| 400 | 3.001 | 2.413 | 1.232 | 0.021 | 0.001 | −0.058 | 1.878 | 0.338 | 2.215 | 2.7% |
| 500 | 2.568 | 2.062 | 1.057 | 0.012 | 0.002 | −0.045 | 1.503 | 0.393 | 1.896 | 3.4% |
| 600 | 2.286 | 1.835 | 0.948 | 0.006 | 0.002 | −0.036 | 1.255 | 0.435 | 1.690 | 4.1% |
| 750 | 2.009 | 1.614 | 0.847 | 0.000 | 0.002 | −0.029 | 1.007 | 0.483 | 1.490 | 5.1% |
| 900 | 1.826 | 1.470 | 0.785 | −0.005 | 0.002 | −0.024 | 0.841 | 0.520 | 1.360 | 6.1% |

At 300 K the principal values are 1.55, 3.03 and 3.77, and the terms between branches give 10% of the mean. From 300 to 600 K the mean goes as T to the power −0.72, where particles with a classical heat capacity would give −1. The value at 50 K hangs on few modes, and is the least sure.

With the heat capacity C, the mean conductivity gives the diffusivity κ/C, which sets how fast a change of temperature spreads, and the effusivity √(κC), which sets how much heat a surface takes up.

| T (K) | κ (W/(m K)) | C (MJ/(m³ K)) | Diffusivity (mm²/s) | Effusivity (W √s/(m² K)) |
| --- | --- | --- | --- | --- |
| 100 | 9.28 | 1.00 | 9.26 | 3050 |
| 300 | 2.78 | 2.30 | 1.21 | 2530 |
| 600 | 1.69 | 2.81 | 0.601 | 2180 |

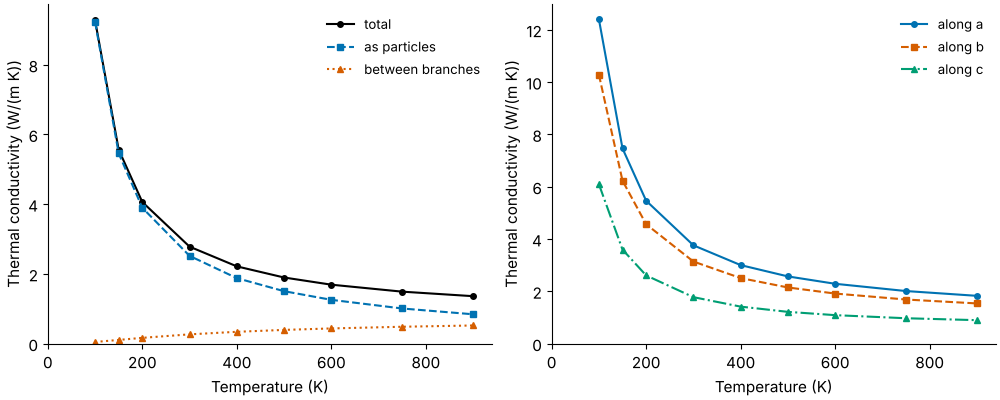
The lattice's thermal conductivity of S3, from the first run (on a mesh, with Lorentzian lines), as the mean over directions with its two parts (left), and in total along the conventional cell's axes (right).

#### Which phonons carry it

| Frequency (THz) | Particle conductivity at 300 K (mW/(m K)) |
| --- | --- |
| 0.00 to 1.49 | 950.5 |
| 1.49 to 2.97 | 948.6 |
| 2.97 to 4.46 | 247.4 |
| 4.46 to 5.94 | 151.6 |
| 5.94 to 7.43 | 74.8 |
| 7.43 to 8.92 | 27.1 |
| 8.92 to 10.40 | 12.9 |
| 10.40 to 11.89 | 19.0 |
| 11.89 to 13.37 | 6.1 |
| 13.37 to 14.86 | 12.8 |
| 14.86 to 16.35 | 17.6 |
| 16.35 to 17.83 | 10.5 |
| 17.83 to 19.32 | 4.2 |
| 19.32 to 20.80 | 2.1 |
| 20.80 to 22.29 | 0.0 |
| 22.29 to 23.78 | 0.0 |
| 23.78 to 25.26 | 0.5 |
| 25.26 to 26.75 | 18.5 |
| 26.75 to 28.23 | 10.9 |
| 28.23 to 29.72 | 1.1 |

| Mean free path up to (nm) | Share of the particle conductivity |
| --- | --- |
| 0.24 | 0.3% |
| 0.48 | 1.6% |
| 0.96 | 5.1% |
| 1.9 | 11.0% |
| 3.9 | 21.7% |
| 7.7 | 32.3% |
| 15 | 43.4% |
| 31 | 58.4% |
| 62 | 70.0% |
| 124 | 92.4% |

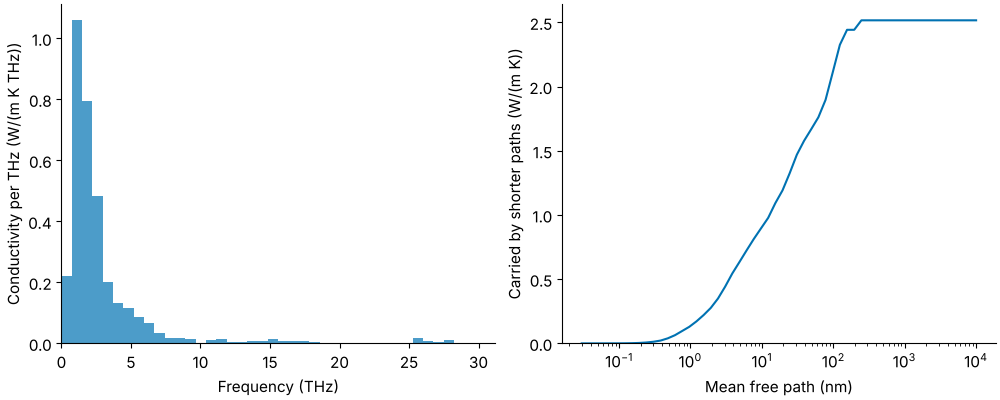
Which phonons of S3 carry the particle part of the conductivity at 300 K, by frequency (left) and accumulated over mean free path (right). Half of it comes from under 1.6 THz, and half from paths shorter than 22 nm.

Walls a distance L apart add a rate of about v/L to each mode. This is the mean conductivity with them, taking the terms between branches as unchanged, beside that of an isotopically pure crystal.

| T (K) | Large crystal | L = 10 nm | L = 30 nm | L = 100 nm | L = 1,000 nm | No isotopes |
| --- | --- | --- | --- | --- | --- | --- |
| 100 | 9.28 | 1.48 | 2.69 | 4.47 | 7.83 | 9.40 |
| 300 | 2.78 | 1.27 | 1.71 | 2.18 | 2.68 | 2.79 |
| 600 | 1.69 | 1.11 | 1.32 | 1.51 | 1.67 | 1.69 |

#### Convergence

At 300 K, as means over directions in W/(m K):

| Run | Wave vectors | Range of the constants (Å) | As particles | Between branches | Total |
| --- | --- | --- | --- | --- | --- |
| Main | 500 | 5.50 | 2.516 | 0.265 | 2.781 |
| Coarser mesh | 196 | 5.50 | 2.107 | 0.268 | 2.375 |
| Coarser mesh and shorter range | 196 | 4.51 | 1.990 | 0.273 | 2.262 |

The runs' differences give an error bar on the mean at 300 K. Where the finer mesh gives more, what a mesh misses is taken to go as its spacing.

| Source | Arithmetic | Change (W/(m K)) |
| --- | --- | --- |
| Mesh, carried on to an endless one | (2.781 − 2.375)/(∛(500/196) − 1) | 1.108 |
| Range of the constants | 2.262 − 2.375 | −0.113 |

The root of the sum of their squares is 1.114 W/(m K).

A finite mesh misses the longest sound waves, and relaxation times treat collisions that keep the crystal momentum as if they resisted the flow. Both tend to make the value too low, and leaving out four-phonon scattering and defects makes it too high.

### The polymorph's values

At 300 K the mean is 2.8 ± 1.1 W/(m K). That bar is the mean's alone, and covers the mesh and the range of the third-order constants, but those constants weren't tested against DFT for S3. It doesn't cover the harmonic supercell's size, four-phonon scattering, the shift of frequencies with temperature or defects, which may matter more.

At 300 K S3 conducts 3.76, 3.14 and 1.77 W/(m K) along its conventional axes a, b and c. Half of its particle part comes from mean free paths under 22 nm, and grains of 30 nm would bring the mean down to 1.71 W/(m K).

In S3 a coarser mesh changes the value at 300 K by −15%, so it isn't converged to better than that. The potential has no spins, so magnetic order, its heat capacity and its coupling to the lattice are left out. No separate long-range electric term is added to the phonons, so the splitting of longitudinal from transverse optical modes is missing at Γ and rough near it. The values are for a perfect crystal, and assume that the phase survives at each temperature.



## Powder patterns and thermal motion of polymorph S3

DFT here is VASP in r²SCAN+rVV10.

The phonons here are calculated in the learned interatomic potential that was used for the structure search.

A powder pattern is how a laboratory would recognise the phase. The lines' places follow from the cell by Bragg's law, λ = 2d sin θ, and their strengths from the structure factor F = Σ f·exp(−2π² g·U·g)·exp(2πi g·r), summed over the atoms. Here g is the reciprocal vector of length 1/d, r an atom's place, U its tensor of mean square displacements, and f its scattering strength. For X-rays f starts at the atomic number and falls with sin θ/λ, and for neutrons it's a fixed length, which doesn't grow with the atomic number. Both come from standard tables for neutral, natural atoms. The wavelength is set to λ = 1.5406 Å (copper Kα₁) throughout.

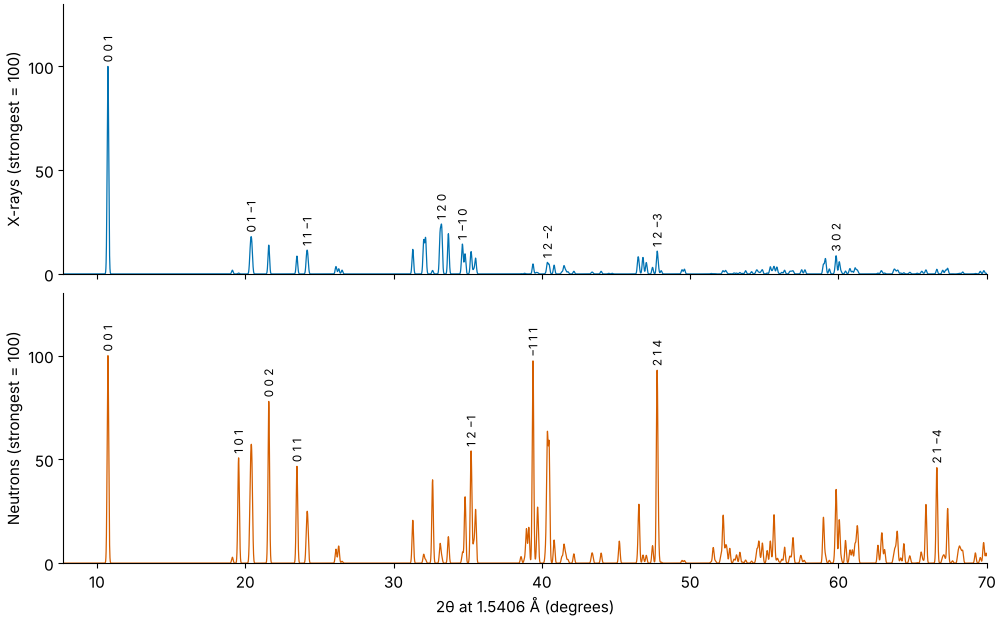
The calculated powder pattern of S3, for X-rays (top) and neutrons (bottom). Lines are given a full width of 0.12°, and some strong peaks are labelled, in the conventional cell of S3, by the reflection that adds the most at their top.

### Polymorph S3

DFT's static cell, in P1, has a = 5.301, b = 5.371 and c = 8.698 Å, with α = 89.2°, β = 72.6° and γ = 60.7°. The thermal strain comes from the learned potential's phonons in twelve strained cells. To first order it is the elastic compliance times Σ E·γ/V, where E is a mode's energy with its zero-point part, γ its Grüneisen tensor and V the volume. At 300 K that gives 0.26%, 0.30% and 0.43% along a, b and c. The cell then has a = 5.315, b = 5.387 and c = 8.735 Å, with α = 89.3°, β = 72.6° and γ = 60.7°, which is 1.0% larger in volume. The fractional coordinates are left as DFT's.

#### Thermal motion

An atom of mass m has U = Σ E·e·e*/(m·ω²), averaged over the mesh's wave vectors and summed over the branches, where E is a mode's energy with its zero-point part and e the atom's part of its eigenvector. These come from the learned potential's harmonic phonons, on a mesh of 14×12×6. A finite mesh misses a little of the longest waves' motion. At 300 K the distinct sites have the following, in Å², with B = 8π²U for the mean.

| Element and Wyckoff letter | x | y | z | Least U | Middle | Greatest | Mean U | B |
| --- | --- | --- | --- | --- | --- | --- | --- | --- |
| O a | 0.4185 | 0.8597 | 0.0142 | 0.0055 | 0.0060 | 0.0103 | 0.0073 | 0.57 |
| O a | 0.0156 | 0.5011 | 0.0216 | 0.0052 | 0.0057 | 0.0081 | 0.0063 | 0.50 |
| O a | 0.6639 | 0.2650 | 0.0132 | 0.0050 | 0.0056 | 0.0086 | 0.0064 | 0.51 |
| O a | 0.2145 | 0.1377 | 0.7377 | 0.0052 | 0.0053 | 0.0149 | 0.0085 | 0.67 |
| O a | 0.8718 | 0.8114 | 0.7475 | 0.0049 | 0.0055 | 0.0143 | 0.0082 | 0.65 |
| O a | 0.5363 | 0.4571 | 0.7391 | 0.0050 | 0.0055 | 0.0143 | 0.0083 | 0.65 |
| O a | 0.1680 | 0.7262 | 0.3942 | 0.0067 | 0.0090 | 0.0191 | 0.0116 | 0.91 |
| O a | 0.6980 | 0.7218 | 0.4050 | 0.0072 | 0.0098 | 0.0192 | 0.0121 | 0.96 |
| O a | 0.7977 | 0.0892 | 0.2817 | 0.0076 | 0.0142 | 0.0198 | 0.0139 | 1.09 |
| S a | 0.8160 | 0.9273 | 0.4293 | 0.0056 | 0.0062 | 0.0098 | 0.0072 | 0.57 |
| Mn a | 0.0173 | 0.8780 | 0.0368 | 0.0059 | 0.0065 | 0.0163 | 0.0095 | 0.75 |
| Mn a | 0.2955 | 0.7649 | 0.6142 | 0.0057 | 0.0063 | 0.0074 | 0.0065 | 0.51 |
| Mn a | 0.6156 | 0.5361 | 0.2169 | 0.0060 | 0.0087 | 0.0169 | 0.0105 | 0.83 |
| Sn a | 0.8030 | 0.5001 | 0.8479 | 0.0037 | 0.0038 | 0.0060 | 0.0045 | 0.35 |
| Sn a | 0.4530 | 0.1694 | 0.8773 | 0.0034 | 0.0037 | 0.0070 | 0.0047 | 0.37 |

| T (K) | Mean U of O | Mean U of S | Mean U of Mn | Mean U of Sn |
| --- | --- | --- | --- | --- |
| 0 | 0.0034 | 0.0021 | 0.0021 | 0.0010 |
| 100 | 0.0045 | 0.0031 | 0.0035 | 0.0018 |
| 200 | 0.0067 | 0.0051 | 0.0061 | 0.0031 |
| 300 | 0.0092 | 0.0072 | 0.0088 | 0.0046 |
| 400 | 0.0118 | 0.0094 | 0.0117 | 0.0061 |
| 600 | 0.0172 | 0.0139 | 0.0173 | 0.0090 |
| 900 | 0.0254 | 0.0206 | 0.0259 | 0.0135 |

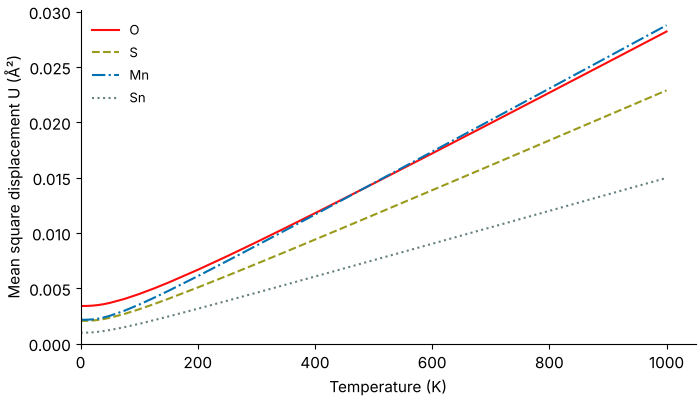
The harmonic mean square displacement along one direction in S3, averaged over directions and over each element's atoms. What remains at 0 K is zero-point motion.

#### The strongest X-ray line, worked through

For 0 0 1, d = 8.2253 Å, so 2θ = 10.75° and sin θ/λ = 0.0608 per Å. Each element's sum is over its atoms in the calculated cell of 15, and holds their phases and thermal factors.

| Element | f (electrons) | Sum, real part | Imaginary part |
| --- | --- | --- | --- |
| O | 7.70 | 1.009 | −0.525 |
| S | 15.25 | −0.901 | 0.429 |
| Mn | 23.97 | 0.423 | 0.548 |
| Sn | 48.47 | 1.292 | −1.511 |

Adding f times each sum gives |F| = 88.2 electrons. The line's strength is |F|² times the number of equivalent reflections, 2, times the Lorentz and polarisation factor (1 + cos²2θ)/(sin²θ·cos θ) = 225.1. Neutrons have the same form without the factor 1 + cos²2θ.

#### Lines

From 2θ = 3.1° to 70°, 158 distinct reflections reach 1% of the strongest for X-rays or for neutrons. These are the 150 strongest. Reflections that overlap are listed apart.

| h k l | d (Å) | 2θ (°) | Equivalents | X-ray F (electrons) | X-ray strength (strongest = 100) | Neutron F (fm) | Neutron strength (strongest = 100) |
| --- | --- | --- | --- | --- | --- | --- | --- |
| 0 0 1 | 8.2253 | 10.75 | 2 | 88.2 | 100.0 | 16.5 | 100.0 |
| 0 1 0 | 4.6340 | 19.14 | 2 | 21.4 | 1.8 | 4.9 | 2.8 |
| 1 0 1 | 4.5377 | 19.55 | 2 | 6.4 | 0.2 | 15.9 | 28.5 |
| 1 1 0 | 4.5330 | 19.57 | 2 | 8.6 | 0.3 | 14.3 | 23.2 |
| 1 0 0 | 4.3630 | 20.34 | 2 | 48.2 | 8.1 | 15.6 | 25.5 |
| 0 1 −1 | 4.3491 | 20.40 | 2 | 55.0 | 10.5 | 17.3 | 31.1 |
| 1 1 1 | 4.3364 | 20.46 | 2 | 47.9 | 7.9 | 17.0 | 29.8 |
| 0 0 2 | 4.1127 | 21.59 | 2 | 67.0 | 13.9 | 28.9 | 77.9 |
| 0 1 1 | 3.7843 | 23.49 | 2 | 57.5 | 8.6 | 24.2 | 46.6 |
| 1 1 −1 | 3.6832 | 24.14 | 2 | 56.2 | 7.7 | 14.4 | 15.6 |
| 1 0 2 | 3.6721 | 24.22 | 2 | 54.5 | 7.2 | 15.0 | 16.9 |
| 1 0 −1 | 3.4088 | 26.12 | 2 | 41.5 | 3.6 | 10.2 | 6.7 |
| 1 1 2 | 3.3854 | 26.30 | 2 | 35.0 | 2.5 | 11.4 | 8.3 |
| 0 1 −2 | 3.3571 | 26.53 | 2 | 30.3 | 1.8 | 3.8 | 0.9 |
| 0 1 2 | 2.8554 | 31.30 | 2 | 91.6 | 11.8 | 21.2 | 20.6 |
| 1 1 −2 | 2.7915 | 32.04 | 2 | 108.1 | 15.7 | 9.8 | 4.2 |
| 1 0 3 | 2.7808 | 32.16 | 2 | 112.4 | 16.8 | 6.1 | 1.6 |
| 0 0 3 | 2.7418 | 32.63 | 2 | 36.1 | 1.7 | 30.7 | 40.1 |
| 1 −1 1 | 2.7008 | 33.14 | 2 | 121.3 | 18.3 | 14.9 | 9.2 |
| 1 2 0 | 2.6925 | 33.25 | 2 | 130.6 | 21.1 | 8.5 | 2.9 |
| 2 1 1 | 2.6575 | 33.70 | 2 | 126.9 | 19.4 | 17.8 | 12.7 |
| 1 0 −2 | 2.5893 | 34.61 | 2 | 71.2 | 5.7 | 4.1 | 0.6 |
| 1 −1 0 | 2.5860 | 34.66 | 2 | 94.1 | 10.0 | 11.2 | 4.8 |
| 1 1 3 | 2.5744 | 34.82 | 2 | 76.4 | 6.5 | 2.5 | 0.2 |
| 1 2 1 | 2.5740 | 34.83 | 2 | 52.8 | 3.1 | 29.0 | 31.7 |
| 0 1 −3 | 2.5470 | 35.21 | 2 | 61.9 | 4.2 | 22.9 | 19.4 |
| 1 −1 2 | 2.5465 | 35.21 | 2 | 37.0 | 1.5 | 15.9 | 9.3 |
| 1 2 −1 | 2.5440 | 35.25 | 2 | 73.9 | 6.0 | 28.3 | 29.6 |
| 2 1 0 | 2.5332 | 35.41 | 2 | 44.2 | 2.1 | 15.7 | 9.0 |
| 2 1 2 | 2.5244 | 35.53 | 2 | 83.9 | 7.5 | 26.5 | 25.5 |
| 0 2 −1 | 2.3307 | 38.60 | 2 | 11.6 | 0.1 | 10.1 | 3.2 |
| 0 2 0 | 2.3170 | 38.84 | 2 | 19.0 | 0.3 | 7.7 | 1.8 |
| 2 0 1 | 2.3099 | 38.96 | 2 | 6.9 | 0.0 | 23.1 | 16.4 |
| 2 2 1 | 2.3007 | 39.12 | 2 | 4.5 | 0.0 | 23.7 | 17.1 |
| −1 1 1 | 2.2849 | 39.40 | 2 | 75.2 | 4.8 | 56.9 | 97.4 |
| 2 0 2 | 2.2688 | 39.69 | 2 | 18.3 | 0.3 | 22.3 | 14.8 |
| 2 2 0 | 2.2665 | 39.74 | 2 | 20.5 | 0.4 | 22.1 | 14.5 |
| 2 1 −1 | 2.2381 | 40.26 | 2 | 18.3 | 0.3 | 14.6 | 6.2 |
| 1 2 −2 | 2.2325 | 40.37 | 2 | 76.2 | 4.7 | 43.3 | 53.9 |
| 1 −1 3 | 2.2312 | 40.39 | 2 | 27.4 | 0.6 | 14.2 | 5.8 |
| 2 1 3 | 2.2260 | 40.49 | 2 | 73.4 | 4.3 | 43.5 | 54.3 |
| 0 1 3 | 2.2085 | 40.83 | 2 | 73.4 | 4.2 | 19.9 | 11.1 |
| 2 0 0 | 2.1815 | 41.35 | 2 | 36.2 | 1.0 | 10.6 | 3.1 |
| 0 2 −2 | 2.1745 | 41.49 | 2 | 71.0 | 3.8 | 17.8 | 8.7 |
| 1 1 −3 | 2.1693 | 41.60 | 2 | 39.2 | 1.2 | 10.1 | 2.8 |
| 2 2 2 | 2.1682 | 41.62 | 2 | 28.0 | 0.6 | 7.8 | 1.7 |
| 1 0 4 | 2.1615 | 41.75 | 2 | 37.9 | 1.1 | 8.0 | 1.7 |
| 0 2 1 | 2.1417 | 42.16 | 2 | 41.8 | 1.3 | 12.9 | 4.5 |
| 2 2 −1 | 2.0852 | 43.36 | 2 | 28.9 | 0.6 | 11.1 | 3.1 |
| 2 0 3 | 2.0821 | 43.43 | 2 | 28.3 | 0.5 | 11.0 | 3.1 |
| 0 0 4 | 2.0563 | 44.00 | 2 | 43.6 | 1.3 | 14.0 | 4.8 |
| 0 1 −4 | 2.0034 | 45.22 | 2 | 6.4 | 0.0 | 21.2 | 10.6 |
| 2 0 −1 | 1.9521 | 46.48 | 2 | 104.0 | 6.4 | 11.8 | 3.2 |
| −1 1 2 | 1.9495 | 46.55 | 2 | 78.4 | 3.6 | 34.6 | 26.9 |
| 1 2 3 | 1.9404 | 46.78 | 2 | 52.4 | 1.6 | 2.2 | 0.1 |
| 2 2 3 | 1.9386 | 46.83 | 2 | 108.6 | 6.8 | 13.1 | 3.8 |
| 0 2 −3 | 1.9301 | 47.04 | 2 | 97.8 | 5.5 | 13.1 | 3.8 |
| 2 1 −2 | 1.9139 | 47.46 | 2 | 75.0 | 3.2 | 19.7 | 8.4 |
| 2 1 4 | 1.9026 | 47.77 | 2 | 94.8 | 5.0 | 47.3 | 48.1 |
| 1 2 −3 | 1.9023 | 47.77 | 2 | 93.7 | 4.9 | 43.6 | 40.7 |
| 1 −1 4 | 1.8996 | 47.85 | 2 | 74.9 | 3.1 | 23.9 | 12.3 |
| 0 2 2 | 1.8921 | 48.05 | 2 | 53.8 | 1.6 | 4.8 | 0.5 |
| 2 2 −2 | 1.8416 | 49.45 | 2 | 62.7 | 2.0 | 8.0 | 1.3 |
| 2 0 4 | 1.8360 | 49.61 | 2 | 67.2 | 2.3 | 7.8 | 1.2 |
| 1 −2 1 | 1.7712 | 51.56 | 2 | 17.4 | 0.1 | 19.9 | 7.5 |
| 2 −1 2 | 1.7548 | 52.08 | 2 | 4.8 | 0.0 | 13.9 | 3.6 |
| 1 1 −4 | 1.7508 | 52.20 | 2 | 47.2 | 1.0 | 14.7 | 4.0 |
| 2 −1 1 | 1.7504 | 52.22 | 2 | 32.1 | 0.5 | 20.3 | 7.6 |
| 2 3 0 | 1.7497 | 52.24 | 2 | 11.1 | 0.1 | 25.8 | 12.3 |
| 1 0 5 | 1.7452 | 52.38 | 2 | 52.1 | 1.2 | 17.6 | 5.7 |
| 2 3 1 | 1.7424 | 52.47 | 2 | 31.5 | 0.4 | 18.0 | 5.9 |
| 3 1 2 | 1.7364 | 52.67 | 2 | 2.9 | 0.0 | 19.7 | 7.1 |
| 3 1 1 | 1.7275 | 52.96 | 2 | 32.5 | 0.5 | 10.3 | 1.9 |
| 3 2 2 | 1.7225 | 53.13 | 2 | 30.4 | 0.4 | 14.9 | 4.0 |
| 1 −2 0 | 1.7158 | 53.35 | 2 | 39.3 | 0.7 | 17.1 | 5.2 |
| 2 0 −2 | 1.7044 | 53.74 | 2 | 60.6 | 1.6 | 9.2 | 1.5 |
| 2 −1 3 | 1.6839 | 54.45 | 2 | 47.1 | 0.9 | 9.5 | 1.6 |
| 2 3 −1 | 1.6820 | 54.51 | 2 | 60.1 | 1.5 | 18.4 | 5.9 |
| 0 2 −4 | 1.6785 | 54.63 | 2 | 43.5 | 0.8 | 24.4 | 10.2 |
| 3 2 0 | 1.6749 | 54.76 | 2 | 42.6 | 0.7 | 8.9 | 1.4 |
| 2 −1 0 | 1.6723 | 54.85 | 2 | 49.5 | 1.0 | 11.6 | 2.3 |
| 3 1 3 | 1.6718 | 54.87 | 2 | 49.9 | 1.0 | 20.7 | 7.3 |
| 2 3 2 | 1.6629 | 55.19 | 2 | 33.3 | 0.4 | 18.9 | 6.0 |
| −1 1 3 | 1.6569 | 55.41 | 2 | 84.2 | 2.8 | 23.7 | 9.4 |
| 1 3 −2 | 1.6528 | 55.56 | 2 | 44.4 | 0.8 | 10.2 | 1.7 |
| 1 1 5 | 1.6510 | 55.62 | 2 | 34.9 | 0.5 | 12.7 | 2.7 |
| 1 2 4 | 1.6501 | 55.66 | 2 | 87.5 | 3.0 | 34.9 | 20.3 |
| 0 0 5 | 1.6451 | 55.84 | 2 | 88.9 | 3.1 | 6.2 | 0.6 |
| 0 2 3 | 1.6436 | 55.90 | 2 | 32.4 | 0.4 | 10.7 | 1.9 |
| 0 1 −5 | 1.6359 | 56.18 | 2 | 44.7 | 0.8 | 10.7 | 1.9 |
| 2 1 −3 | 1.6310 | 56.36 | 2 | 68.8 | 1.8 | 21.7 | 7.7 |
| 2 1 5 | 1.6216 | 56.72 | 2 | 55.6 | 1.2 | 13.9 | 3.1 |
| 1 2 −4 | 1.6188 | 56.83 | 2 | 53.4 | 1.1 | 10.9 | 1.9 |
| 1 −1 5 | 1.6160 | 56.94 | 2 | 62.2 | 1.4 | 27.4 | 12.1 |
| 2 2 −3 | 1.6027 | 57.45 | 2 | 24.6 | 0.2 | 14.4 | 3.3 |
| −1 2 1 | 1.6009 | 57.52 | 2 | 72.9 | 1.9 | 8.0 | 1.0 |
| 2 0 5 | 1.5968 | 57.68 | 2 | 17.9 | 0.1 | 9.0 | 1.3 |
| 1 3 2 | 1.5955 | 57.74 | 2 | 72.8 | 1.9 | 2.7 | 0.1 |
| 0 3 −1 | 1.5647 | 58.98 | 2 | 112.9 | 4.4 | 37.9 | 21.9 |
| 2 3 −2 | 1.5620 | 59.10 | 2 | 92.8 | 2.9 | 11.0 | 1.8 |
| 2 −1 4 | 1.5614 | 59.12 | 2 | 86.2 | 2.5 | 9.4 | 1.4 |
| 3 2 −1 | 1.5607 | 59.15 | 2 | 85.4 | 2.5 | 6.7 | 0.7 |
| 3 1 4 | 1.5551 | 59.38 | 2 | 84.4 | 2.4 | 9.5 | 1.4 |
| −2 1 1 | 1.5461 | 59.76 | 2 | 55.4 | 1.0 | 16.4 | 4.0 |
| 0 3 0 | 1.5447 | 59.83 | 2 | 99.4 | 3.3 | 27.3 | 11.1 |
| 3 0 2 | 1.5441 | 59.85 | 2 | 127.5 | 5.4 | 40.1 | 24.0 |
| 3 3 1 | 1.5394 | 60.05 | 2 | 132.9 | 5.8 | 37.4 | 20.8 |
| 2 3 3 | 1.5366 | 60.17 | 2 | 60.7 | 1.2 | 13.0 | 2.5 |
| 0 3 −2 | 1.5297 | 60.47 | 2 | 65.5 | 1.4 | 27.3 | 10.9 |
| 3 0 1 | 1.5226 | 60.78 | 2 | 80.9 | 2.1 | 20.0 | 5.8 |
| 1 3 −3 | 1.5192 | 60.94 | 2 | 47.8 | 0.7 | 15.6 | 3.6 |
| 1 −2 4 | 1.5191 | 60.94 | 2 | 41.1 | 0.5 | 13.8 | 2.8 |
| 3 3 2 | 1.5153 | 61.11 | 2 | 76.5 | 1.9 | 22.3 | 7.2 |
| 3 2 4 | 1.5148 | 61.13 | 2 | 57.7 | 1.1 | 10.6 | 1.6 |
| 3 0 3 | 1.5126 | 61.23 | 2 | 66.4 | 1.4 | 27.4 | 10.8 |
| 3 3 0 | 1.5110 | 61.30 | 2 | 57.0 | 1.0 | 28.8 | 12.0 |
| 2 0 −3 | 1.4815 | 62.66 | 2 | 36.0 | 0.4 | 24.8 | 8.6 |
| 0 1 5 | 1.4769 | 62.88 | 2 | 66.3 | 1.3 | 21.4 | 6.4 |
| 0 3 1 | 1.4755 | 62.94 | 2 | 43.0 | 0.5 | 28.4 | 11.2 |
| 2 2 5 | 1.4720 | 63.11 | 2 | 38.3 | 0.4 | 21.7 | 6.5 |
| 1 1 −5 | 1.4594 | 63.72 | 2 | 56.4 | 0.9 | 14.0 | 2.7 |
| −1 2 2 | 1.4583 | 63.77 | 2 | 67.8 | 1.3 | 12.6 | 2.2 |
| 0 2 −5 | 1.4571 | 63.83 | 2 | 57.6 | 1.0 | 19.3 | 5.1 |
| 1 0 6 | 1.4553 | 63.92 | 2 | 50.6 | 0.7 | 17.7 | 4.3 |
| 3 0 0 | 1.4543 | 63.97 | 2 | 39.8 | 0.5 | 29.0 | 11.4 |
| 1 3 3 | 1.4533 | 64.01 | 2 | 68.5 | 1.3 | 10.6 | 1.5 |
| 0 3 −3 | 1.4497 | 64.19 | 2 | 40.0 | 0.5 | 13.7 | 2.5 |
| 3 3 3 | 1.4455 | 64.40 | 2 | 44.6 | 0.6 | 26.5 | 9.4 |
| 3 3 −1 | 1.4380 | 64.78 | 2 | 38.9 | 0.4 | 13.0 | 2.2 |
| 3 0 4 | 1.4369 | 64.83 | 2 | 42.1 | 0.5 | 11.7 | 1.8 |
| 3 2 −2 | 1.4226 | 65.57 | 2 | 41.6 | 0.5 | 19.7 | 5.0 |
| 1 2 5 | 1.4163 | 65.90 | 2 | 77.4 | 1.6 | 45.4 | 26.7 |
| 3 1 5 | 1.4160 | 65.91 | 2 | 34.2 | 0.3 | 10.9 | 1.5 |
| 2 1 −4 | 1.4025 | 66.63 | 2 | 90.0 | 2.1 | 56.1 | 40.2 |
| −2 1 2 | 1.4021 | 66.65 | 2 | 21.7 | 0.1 | 21.9 | 6.1 |
| 2 2 −4 | 1.3958 | 66.99 | 2 | 31.9 | 0.3 | 10.1 | 1.3 |
| 2 1 6 | 1.3950 | 67.03 | 2 | 78.0 | 1.6 | 10.6 | 1.4 |
| 2 3 4 | 1.3936 | 67.11 | 2 | 14.7 | 0.1 | 15.8 | 3.2 |
| 1 2 −5 | 1.3916 | 67.22 | 2 | 80.6 | 1.7 | 8.2 | 0.8 |
| 1 −1 6 | 1.3891 | 67.36 | 2 | 100.7 | 2.6 | 45.4 | 25.9 |
| 0 1 −6 | 1.3765 | 68.06 | 2 | 24.0 | 0.1 | 19.6 | 4.8 |
| 0 3 2 | 1.3748 | 68.16 | 2 | 28.2 | 0.2 | 22.5 | 6.3 |
| 1 3 −4 | 1.3735 | 68.23 | 2 | 10.2 | 0.0 | 10.3 | 1.3 |
| 1 −2 5 | 1.3728 | 68.27 | 2 | 3.5 | 0.0 | 18.6 | 4.3 |
| 0 0 6 | 1.3709 | 68.37 | 2 | 61.9 | 1.0 | 21.3 | 5.6 |
| 3 0 −1 | 1.3560 | 69.23 | 2 | 31.8 | 0.2 | 20.2 | 4.9 |
| 2 −2 2 | 1.3504 | 69.56 | 2 | 72.5 | 1.3 | 14.9 | 2.7 |
| 3 3 4 | 1.3468 | 69.77 | 2 | 33.7 | 0.3 | 22.4 | 6.0 |
| 2 4 0 | 1.3463 | 69.80 | 2 | 75.4 | 1.4 | 19.2 | 4.4 |
| 0 3 −4 | 1.3437 | 69.96 | 2 | 36.3 | 0.3 | 20.0 | 4.8 |

### Limits

Texture, absorption, anomalous scattering and diffuse scattering are left out. The neutron pattern is the nuclei's alone, with no magnetic lines. No separate long-range electric term is added to the phonons, so the splitting of longitudinal from transverse optical modes is missing at Γ and rough near it. Fluorescence from Mn would raise the background at this wavelength (copper Kα₁).

## Local structure and the atoms' vibrations of polymorph S3

The phonons here are calculated in the learned interatomic potential that was used for the structure search.

Total scattering and X-ray absorption fine structure see distances between atoms, blurred by vibration. Neighbours tend to move together, so the blur is less than their separate motions would give. For two atoms joined by the unit vector d, the mean square relative displacement is σ² = d·U₁·d + d·U₂·d − 2⟨(d·u₁)(d·u₂)⟩, where U is an atom's own mean square displacement and the last term is summed over all the phonons with their phases.

### Polymorph S3

The phonons are the learned potential's, from a supercell of 3060 atoms and a mesh of 14×12×6 wave vectors. Distances are those of its static structure, with no thermal expansion.

#### Near contacts

Each row is a set of contacts that symmetry makes equal, in the first shell of its two elements. Two elements are listed if their shortest distance is within 1.25 times the larger of their nearest-neighbour distances. A shell ends at the widest gap in their distances that begins within 1.35 times the shortest. σ² is in Å². The last column is the share of the two atoms' separate motion at 300 K that their moving together removes.

| Pair | Length (Å) | In the primitive cell | σ² at 20 K | σ² at 100 K | σ² at 200 K | σ² at 300 K | σ² at 450 K | σ² at 600 K | Correlation |
| --- | --- | --- | --- | --- | --- | --- | --- | --- | --- |
| S–O | 1.533 | 1 | 0.0017 | 0.0017 | 0.0017 | 0.0018 | 0.0019 | 0.0022 | 88% |
| S–O | 1.545 | 1 | 0.0018 | 0.0018 | 0.0018 | 0.0019 | 0.0021 | 0.0024 | 88% |
| S–O | 1.552 | 1 | 0.0018 | 0.0018 | 0.0018 | 0.0019 | 0.0021 | 0.0024 | 87% |
| Mn–O | 2.040 | 1 | 0.0030 | 0.0031 | 0.0035 | 0.0042 | 0.0055 | 0.0070 | 68% |
| Mn–O | 2.043 | 1 | 0.0030 | 0.0030 | 0.0034 | 0.0040 | 0.0052 | 0.0066 | 67% |
| Mn–O | 2.069 | 1 | 0.0031 | 0.0032 | 0.0037 | 0.0044 | 0.0059 | 0.0074 | 66% |
| Mn–O | 2.075 | 1 | 0.0030 | 0.0032 | 0.0038 | 0.0046 | 0.0062 | 0.0078 | 61% |
| Mn–O | 2.084 | 1 | 0.0031 | 0.0032 | 0.0039 | 0.0048 | 0.0064 | 0.0082 | 61% |
| Mn–O | 2.102 | 1 | 0.0031 | 0.0033 | 0.0040 | 0.0050 | 0.0067 | 0.0086 | 56% |
| Mn–O | 2.119 | 1 | 0.0037 | 0.0039 | 0.0049 | 0.0062 | 0.0085 | 0.0109 | 77% |
| Mn–O | 2.153 | 1 | 0.0037 | 0.0040 | 0.0052 | 0.0068 | 0.0094 | 0.0121 | 53% |
| Mn–O | 2.190 | 1 | 0.0038 | 0.0042 | 0.0056 | 0.0073 | 0.0101 | 0.0131 | 45% |
| Mn–O | 2.196 | 1 | 0.0042 | 0.0046 | 0.0062 | 0.0083 | 0.0116 | 0.0151 | 49% |
| Mn–O | 2.214 | 1 | 0.0041 | 0.0046 | 0.0061 | 0.0080 | 0.0111 | 0.0144 | 42% |
| Mn–O | 2.246 | 1 | 0.0047 | 0.0051 | 0.0070 | 0.0093 | 0.0131 | 0.0171 | 37% |
| Mn–O | 2.248 | 1 | 0.0049 | 0.0062 | 0.0096 | 0.0133 | 0.0192 | 0.0252 | 49% |
| Mn–O | 2.266 | 1 | 0.0047 | 0.0053 | 0.0073 | 0.0098 | 0.0139 | 0.0181 | 35% |
| Mn–O | 2.485 | 1 | 0.0069 | 0.0109 | 0.0183 | 0.0263 | 0.0386 | 0.0511 | −9% |
| Sn–O | 2.001 | 1 | 0.0020 | 0.0021 | 0.0022 | 0.0024 | 0.0030 | 0.0037 | 73% |
| Sn–O | 2.007 | 1 | 0.0021 | 0.0021 | 0.0022 | 0.0025 | 0.0031 | 0.0037 | 73% |
| Sn–O | 2.013 | 1 | 0.0021 | 0.0021 | 0.0023 | 0.0026 | 0.0032 | 0.0039 | 74% |
| Sn–O | 2.046 | 1 | 0.0023 | 0.0023 | 0.0025 | 0.0029 | 0.0037 | 0.0046 | 71% |
| Sn–O | 2.052 | 1 | 0.0023 | 0.0024 | 0.0026 | 0.0030 | 0.0039 | 0.0048 | 68% |
| Sn–O | 2.054 | 1 | 0.0023 | 0.0024 | 0.0026 | 0.0030 | 0.0038 | 0.0047 | 70% |
| Sn–O | 2.066 | 1 | 0.0024 | 0.0024 | 0.0027 | 0.0032 | 0.0040 | 0.0051 | 70% |
| Sn–O | 2.073 | 1 | 0.0026 | 0.0027 | 0.0030 | 0.0036 | 0.0046 | 0.0058 | 69% |
| Sn–O | 2.082 | 1 | 0.0025 | 0.0026 | 0.0029 | 0.0034 | 0.0044 | 0.0056 | 66% |
| Sn–O | 2.092 | 1 | 0.0026 | 0.0026 | 0.0029 | 0.0035 | 0.0045 | 0.0057 | 66% |
| Sn–O | 2.096 | 1 | 0.0026 | 0.0027 | 0.0031 | 0.0038 | 0.0049 | 0.0062 | 65% |
| Sn–O | 2.127 | 1 | 0.0028 | 0.0029 | 0.0034 | 0.0041 | 0.0054 | 0.0068 | 62% |

Where a shell is narrow, a measurement sees its thermal σ² and the static variance of its lengths added together. By kind, and split at any gap of over 0.2 Å, these are:

| Pair | Contacts in the primitive cell | Mean length (Å) | Static variance (Å²) | Thermal σ² at 20 K (Å²) | At 300 K | Range of lengths (Å) | Range of σ² at 300 K |
| --- | --- | --- | --- | --- | --- | --- | --- |
| S–O | 3 | 1.543 | 0.0001 | 0.0018 | 0.0018 | 1.533 to 1.552 | 0.0018 to 0.0019 |
| Mn–O from 2.04 Å | 14 | 2.146 | 0.0059 | 0.0037 | 0.0069 | 2.040 to 2.266 | 0.0040 to 0.0133 |
| Mn–O from 2.48 Å | 1 | 2.485 | 0.0000 | 0.0069 | 0.0263 | 2.485 to 2.485 | 0.0263 to 0.0263 |
| Sn–O | 12 | 2.059 | 0.0014 | 0.0024 | 0.0032 | 2.001 to 2.127 | 0.0024 to 0.0041 |

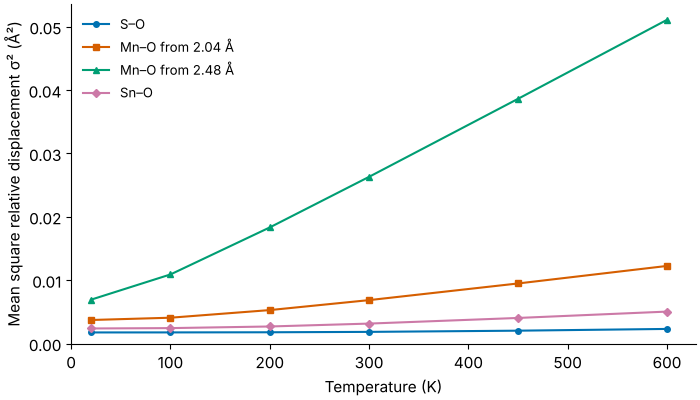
The mean σ² of each kind of near contact in S3. A stiff bond has a small value that rises slowly.

#### Pair distribution

Every pair within 13.5 Å adds a Gaussian of variance σ² at its distance. With ρᵢⱼ(r) the pairs of two elements per Å and per atom, each counted from both of its atoms, ρ the atoms per Å³ and w an element's weight, G(r) = Σ wᵢ·wⱼ·ρᵢⱼ(r)/(⟨w⟩²·r) − 4πr·ρ. Here ρ = 1/13.517. For X-rays w is taken as the atomic number, and for neutrons it is the natural element's scattering length in pymatgen's table. That length is negative for Mn, whose pairs with the other elements give negative peaks. At 300 K, in 1/Å²:

| r (Å) | X-rays | neutrons |
| --- | --- | --- |
| 1.20 | −1.12 | −1.12 |
| 1.30 | −1.21 | −1.21 |
| 1.40 | −1.30 | −1.29 |
| 1.50 | −0.77 | 0.36 |
| 1.60 | −1.08 | −0.34 |
| 1.70 | −1.58 | −1.58 |
| 1.80 | −1.67 | −1.67 |
| 1.90 | −1.38 | −1.41 |
| 2.00 | 3.76 | 4.37 |
| 2.10 | 4.77 | 2.29 |
| 2.20 | 0.10 | −4.17 |
| 2.30 | −1.33 | −3.64 |
| 2.40 | −1.78 | −0.86 |
| 2.50 | −2.06 | −0.95 |
| 2.60 | −2.19 | −0.96 |
| 2.70 | −2.06 | 1.45 |
| 2.80 | −2.07 | 1.48 |
| 2.90 | −1.72 | 2.52 |
| 3.00 | 0.94 | 4.24 |
| 3.10 | 7.08 | 4.89 |
| 3.20 | 0.42 | 0.23 |
| 3.30 | 1.53 | −2.07 |
| 3.40 | 2.32 | −2.53 |
| 3.50 | 1.68 | −1.93 |
| 3.60 | 1.95 | −2.11 |
| 3.70 | 2.16 | −2.26 |
| 3.80 | 1.11 | −1.80 |
| 3.90 | −0.62 | −1.42 |
| 4.00 | −0.85 | −0.14 |
| 4.10 | −1.04 | 0.20 |
| 4.20 | −1.28 | −1.40 |
| 4.30 | −1.18 | −1.41 |
| 4.40 | −1.87 | −0.92 |
| 4.50 | −2.43 | −0.98 |
| 4.60 | −1.80 | −0.74 |
| 4.70 | −0.58 | 0.14 |
| 4.80 | 0.22 | 1.80 |
| 4.90 | −0.59 | 1.76 |
| 5.00 | −1.60 | 0.99 |
| 5.10 | −1.61 | 0.72 |
| 5.20 | 0.32 | 2.25 |
| 5.30 | 5.25 | 6.54 |
| 5.40 | 3.51 | 6.00 |
| 5.50 | −1.22 | 1.33 |
| 5.60 | −1.92 | −0.98 |
| 5.70 | −2.03 | −1.40 |
| 5.80 | −1.62 | −1.47 |
| 5.90 | −0.87 | −1.87 |
| 6.00 | −0.26 | −1.82 |
| 6.10 | 1.17 | −0.28 |
| 6.20 | 2.49 | 1.35 |
| 6.30 | 3.88 | 1.03 |
| 6.40 | 4.08 | −0.17 |
| 6.50 | 2.80 | −0.70 |
| 6.60 | 0.47 | −1.41 |
| 6.70 | −1.26 | −1.95 |
| 6.80 | −1.63 | −2.68 |
| 6.90 | −1.96 | −2.70 |
| 7.00 | −2.68 | −1.31 |
| 7.10 | −2.83 | 0.12 |
| 7.20 | −2.71 | −0.15 |
| 7.30 | −2.68 | −1.53 |
| 7.40 | −2.41 | −1.96 |
| 7.50 | −2.30 | −1.18 |
| 7.60 | −2.51 | 0.07 |
| 7.70 | −2.41 | 1.22 |
| 7.80 | −1.87 | 1.85 |
| 7.90 | −1.40 | 1.56 |
| 8.00 | −0.33 | 0.72 |

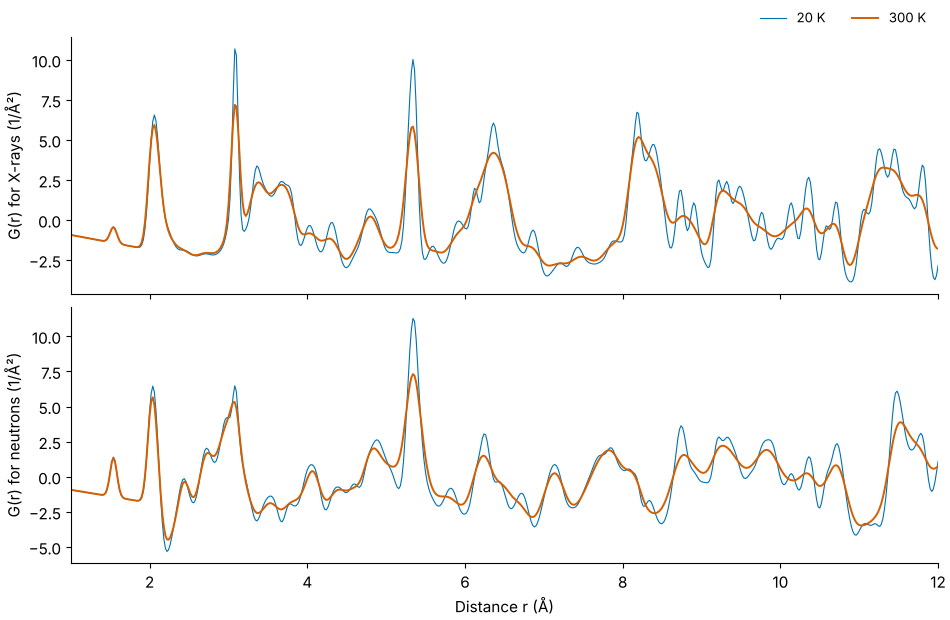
The reduced pair distribution function of S3 at 20 and 300 K, weighted for X-rays and for neutrons. The peaks' widths come from harmonic vibration alone, with no instrument's blur.

#### Kinetic energies and isotopes

An atom's kinetic energy K is half of its share of every mode's energy, and its mean force constant is its mass times its mean square angular frequency. K exceeds the classical 3kT/2 by an amount that, when hot, goes as the force constant over the mass, so among one element's sites the stiffest draws the heavy isotopes most. Modes too soft to count elsewhere are given their classical energy here. For a nominal isotope one unit heavier than the element's mean mass m, whether or not it has one, ln β = (K/kT − 3/2)/(m + 1), to first order in the mass. For the first site below at 300 K that is (53.708/25.852 − 1.5)/(16.00 + 1) = 33.97×10⁻³. Between two phases at equilibrium the difference of their 1000 ln β is the vibrational part of the fractionation, per thousand. In the heaviest elements the nucleus's size matters more.

| Element | Atoms | Nearest neighbour (Å) | K at 20 K (meV) | K at 300 K | K at 600 K | Force constant (N/m) | 1000 ln β at 300 K | At 600 K |
| --- | --- | --- | --- | --- | --- | --- | --- | --- |
| O | 1 | 2.040 | 41.740 | 53.708 | 85.564 | 208 | 33.97 | 9.11 |
| O | 1 | 2.043 | 42.485 | 53.939 | 85.671 | 211 | 34.50 | 9.23 |
| O | 1 | 2.052 | 44.145 | 55.185 | 86.402 | 231 | 37.33 | 10.06 |
| O | 1 | 2.013 | 42.135 | 54.643 | 86.168 | 225 | 36.10 | 9.80 |
| O | 1 | 2.001 | 42.273 | 54.833 | 86.292 | 229 | 36.53 | 9.94 |
| O | 1 | 2.007 | 41.877 | 54.503 | 86.094 | 223 | 35.78 | 9.71 |
| O | 1 | 1.552 | 40.659 | 55.633 | 87.156 | 257 | 38.35 | 10.92 |
| O | 1 | 1.545 | 40.413 | 55.620 | 87.181 | 258 | 38.32 | 10.95 |
| O | 1 | 1.533 | 42.521 | 57.241 | 88.211 | 288 | 42.01 | 12.12 |
| S | 1 | 1.533 | 47.342 | 60.948 | 90.462 | 700 | 25.94 | 7.55 |
| Mn | 1 | 2.040 | 18.441 | 42.561 | 79.516 | 173 | 2.62 | 0.68 |
| Mn | 1 | 2.075 | 18.192 | 42.014 | 79.218 | 146 | 2.24 | 0.57 |
| Mn | 1 | 2.153 | 15.471 | 41.287 | 78.840 | 113 | 1.74 | 0.44 |
| Sn | 1 | 2.001 | 20.417 | 43.556 | 80.068 | 482 | 1.54 | 0.41 |
| Sn | 1 | 2.046 | 19.936 | 43.248 | 79.890 | 446 | 1.44 | 0.38 |

### Limits

The motion is harmonic, so the peaks are symmetric. These values have no error bar of their own. The potential has no spins, so magnetic order, its heat capacity and its coupling to the lattice are left out. No separate long-range electric term is added to the phonons, so the splitting of longitudinal from transverse optical modes is missing at Γ and rough near it.

## Optical properties of Mn3Sn2SO9 in polymorph S3

It is one ordered structure, in space group P1.

#### Set-up

The cell has 15 atoms, and these vectors in Å, which fix the axes x, y and z and all fractional coordinates: a₁ = (5.3014, 0.0011, 0.0052); a₂ = (2.6313, 4.6823, -0.0090); a₃ = (2.5993, -1.2984, 8.1978). The ground state is that of r²SCAN+rVV10 in VASP, at 600 eV on a 5×5×3 mesh, with 133 valence electrons. A Hubbard U − J of 1.7 eV on the d shell of Mn is added, as calculated in VASP for this composition, chosen within the range tried to match HSE06's moment, and the structure is kept as it was relaxed, without a U and with the relaxation's own spins. The spins are in the lowest collinear order that was found for a cell of 15 atoms, with opposed sublattices.

```
       N       E                     dE             d eps       ncg     rms          rms(c)
DAV:   1     0.320999198451E+04    0.32100E+04   -0.56210E+04 21588   0.898E+03
DAV:   2     0.823022859353E+03   -0.23870E+04   -0.22499E+04 23935   0.214E+03
DAV:   3     0.305629358116E+02   -0.79246E+03   -0.74883E+03 24428   0.909E+02
DAV:   4    -0.182145233438E+03   -0.21271E+03   -0.20136E+03 24185   0.538E+02
DAV:   5    -0.229487332796E+03   -0.47342E+02   -0.45588E+02 25127   0.335E+02
DAV:   6    -0.239489606502E+03   -0.10002E+02   -0.96094E+01 25232   0.174E+02    0.456E+01
DAV:   7    -0.181124474818E+03    0.58365E+02   -0.73744E+01 24060   0.188E+02    0.280E+01
DAV:   8    -0.180699438165E+03    0.42504E+00   -0.22036E+01 25232   0.930E+01    0.208E+01
DAV:   9    -0.180974187557E+03   -0.27475E+00   -0.11268E+01 25232   0.709E+01    0.132E+01
DAV:  10    -0.181380401064E+03   -0.40621E+00   -0.38371E+00 23840   0.391E+01    0.497E+00
DAV:  11    -0.181471016382E+03   -0.90615E-01   -0.64657E-01 25232   0.129E+01    0.270E+00
DAV:  12    -0.181430373758E+03    0.40643E-01   -0.28791E-01 24016   0.113E+01    0.131E+00
DAV:  13    -0.181436225384E+03   -0.58516E-02   -0.86325E-02 24448   0.642E+00    0.582E-01
DAV:  14    -0.181434141225E+03    0.20842E-02   -0.18761E-02 23520   0.373E+00    0.358E-01
DAV:  15    -0.181433769255E+03    0.37197E-03   -0.75288E-03 25232   0.196E+00    0.276E-01
DAV:  16    -0.181434208077E+03   -0.43882E-03   -0.26050E-03 24696   0.869E-01    0.838E-02
DAV:  17    -0.181434277412E+03   -0.69335E-04   -0.69813E-04 25160   0.312E-01    0.297E-02
DAV:  18    -0.181434271819E+03    0.55930E-05   -0.17829E-04 20120   0.304E-01    0.151E-02
DAV:  19    -0.181434290676E+03   -0.18857E-04   -0.58326E-05 14992   0.189E-01    0.117E-02
DAV:  20    -0.181434298637E+03   -0.79608E-05   -0.18241E-05 12120   0.753E-02    0.575E-03
DAV:  21    -0.181434300921E+03   -0.22849E-05   -0.75683E-06 11080   0.505E-02
   1 F= -.18143430E+03 E0= -.18143430E+03  d E =-.258088E-13  mag=     5.0000
```

Its density was then held while many empty bands were found on other meshes. ε₂ is the sum of the squared dipoles of all the vertical transitions at each energy, broadened by Gaussians of 0.1 eV, since tetrahedra need too much memory in so large a cell. This treats electrons and holes as independent, so it has no excitons, no local fields and no transitions that need a phonon. These are the optical run's main settings.

```
ENCUT = 600
NBANDS = 142
ISMEAR = 0
SIGMA = 0.1
ISPIN = 2
LDAU = True
LDAUL = -1 -1 2 -1
LDAUU = 0.0 0.0 1.7 0.0
METAGGA = R2SCAN
LUSE_VDW = True
BPARAM = 11.95
CPARAM = 0.0093
ICHARG = 11
LOPTICS = True
OMEGAMAX = 120
NEDOS = 12001
CSHIFT = 1e-06
```

#### Convergence

Both meshes are moved off Γ by half a step, along each axis that has more than one point. A point that lies right on a light band's edge gives that edge too much weight, and here the edge is at Γ.

On the 5×4×3 mesh VASP's real part begins with the static tensor:

```
  frequency dependent      REAL DIELECTRIC FUNCTION (independent particle, no local field effects) density-density
     E(ev)        X           Y           Z
    0.000000    3.620084    3.540792    3.399456
```

On the 7×6×4 mesh VASP's real part begins with the static tensor:

```
  frequency dependent      REAL DIELECTRIC FUNCTION (independent particle, no local field effects) density-density
     E(ev)        X           Y           Z
    0.000000    3.621701    3.542318    3.399627
```

| Mesh | Distinct points | Bands | Complete to (eV) | Least direct gap (eV) | ε₁(0) along x | Along y | Along z | Mean |
| --- | --- | --- | --- | --- | --- | --- | --- | --- |
| 5×4×3 | 30 | 144 | 27.04 | 2.437 | 3.620 | 3.541 | 3.399 | 3.520 |
| 7×6×4 | 84 | 144 | 27.03 | 2.308 | 3.621 | 3.542 | 3.399 | 3.521 |

A run is complete up to its top band's lowest level, measured from the valence top. VASP rounds the number of bands up to suit its processors, so two meshes can have unlike numbers. The finer mesh is the one used from here on. As a check, the static limit was also summed directly from the dipoles at the mesh's points, as ε = 1 + (8π e²/V) Σ w r²/ΔE, where r² is the squared dipole as a mean over x, y and z, with e² = 14.400 eV Å, V = 203.32 Å³ and w each point's weight with its spins. That gives 3.521, against 3.521 from VASP. Up to 25 eV, where both runs are complete, this sum is 3.420 on the coarser mesh and 3.421 on the finer. The table shows how this sum and the oscillator strengths build up with the transitions' energy.

| Up to (eV) | ε₁(0) so far | Electrons' worth of strength |
| --- | --- | --- |
| 3 | 1.029 | 0.03 |
| 4 | 1.108 | 0.18 |
| 5 | 1.234 | 0.56 |
| 6 | 1.436 | 1.48 |
| 7 | 1.700 | 3.14 |
| 8 | 1.987 | 5.51 |
| 9 | 2.224 | 8.03 |
| 10 | 2.431 | 10.79 |
| 12 | 2.735 | 16.15 |
| 14 | 2.955 | 21.58 |
| 16 | 3.121 | 27.10 |
| 18 | 3.247 | 32.42 |
| 20 | 3.322 | 36.39 |
| 22 | 3.372 | 39.60 |
| 24 | 3.408 | 42.36 |
| 26 | 3.433 | 44.74 |
| 28 | 3.454 | 46.97 |
| 30 | 3.469 | 48.81 |
| all | 3.521 | 63.16 |

A complete set of bands would give about the cell's 133 electrons, so 70 are missing, all in transitions above 27.03 eV. One electron's strength at the energy ΔE adds (4π e² ħ²/mV)/ΔE² = 6.78 eV²/ΔE² to the static permittivity. So the permittivity here is too low, by at most 70 × 6.78/27.03² = 0.65, and by less as far as those transitions lie higher.

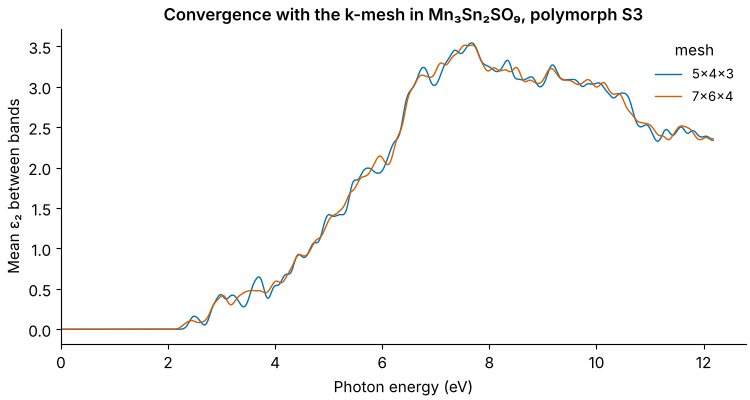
The mean ε₂ of transitions between bands on each k-mesh, as calculated, with no shift and no further smoothing.

#### The gap

The band edges were sought on the finer mesh and in a further run at the held density, at Γ and at the points where the band edges lay without a U. These are VASP's levels in eV round the gap, where the edges and the least direct gap lie.

```
 spin component 1
 k-point     3 :       0.0000    0.0000    0.0000
  band No.  band energies     occupation
     68       3.6218      1.00000
     69       4.0881      1.00000
     70       6.2733      0.00000
     71       8.4502      0.00000
```

So r²SCAN+rVV10+U has the valence top at Γ, spin 1 and the conduction bottom at Γ, spin 1, and its gap is 6.2733 − 4.0881 = 2.185 eV. The least direct gap is 2.185 eV, at Γ, spin 1.

A semilocal functional tends to make gaps too narrow, so the levels were calculated again in the hybrid HSE06, with no U. A gap needs fewer k-points than a spectrum does. It was run at 500 eV on a 3×3×2 mesh, with the points where the band edges lay without a U added at no weight where the mesh lacks them. r²SCAN+U was run first with the same settings and no rVV10, to give the starting orbitals and a gap to compare with.

```
 spin component 1
 k-point     1 :       0.0000    0.0000    0.0000
  band No.  band energies     occupation
     68       3.6372      1.00000
     69       4.0990      1.00000
     70       6.3362      0.00000
     71       8.4796      0.00000
 k-point     2 :       0.3333    0.0000    0.0000
  band No.  band energies     occupation
     68       3.7374      1.00000
     69       3.9552      1.00000
     70       7.7627      0.00000
     71       8.4808      0.00000
 k-point     3 :       0.0000    0.3333    0.0000
  band No.  band energies     occupation
     68       3.7401      1.00000
     69       4.0715      1.00000
     70       7.6805      0.00000
     71       8.3709      0.00000
 k-point     4 :       0.3333    0.3333    0.0000
  band No.  band energies     occupation
     68       3.7429      1.00000
     69       4.0042      1.00000
     70       7.6570      0.00000
     71       8.4779      0.00000
 k-point     5 :      -0.3333    0.3333    0.0000
  band No.  band energies     occupation
     68       3.7405      1.00000
     69       3.9868      1.00000
     70       8.2895      0.00000
     71       8.4521      0.00000
 k-point     6 :       0.0000    0.0000    0.5000
  band No.  band energies     occupation
     68       3.6572      1.00000
     69       4.0763      1.00000
     70       6.4406      0.00000
     71       8.4049      0.00000
 k-point     7 :       0.3333    0.0000    0.5000
  band No.  band energies     occupation
     68       3.6423      1.00000
     69       3.9688      1.00000
     70       7.7445      0.00000
     71       8.4728      0.00000
 k-point     8 :       0.0000    0.3333    0.5000
  band No.  band energies     occupation
     68       3.6544      1.00000
     69       4.0878      1.00000
     70       7.7779      0.00000
     71       8.3773      0.00000
 k-point     9 :       0.3333    0.3333    0.5000
  band No.  band energies     occupation
     68       3.6084      1.00000
     69       3.9672      1.00000
     70       7.7684      0.00000
     71       8.4090      0.00000
 k-point    10 :      -0.3333    0.3333    0.5000
  band No.  band energies     occupation
     68       3.6811      1.00000
     69       3.9926      1.00000
     70       8.2340      0.00000
     71       8.4284      0.00000
 k-point    11 :       0.5000    0.0000    0.5000
  band No.  band energies     occupation
     68       3.6837      1.00000
     69       3.9979      1.00000
     70       8.3215      0.00000
     71       8.4761      0.00000
 spin component 2
 k-point     1 :       0.0000    0.0000    0.0000
  band No.  band energies     occupation
     63       3.0243      1.00000
     64       3.4070      1.00000
     65       6.5744      0.00000
     66       8.7029      0.00000
 k-point     2 :       0.3333    0.0000    0.0000
  band No.  band energies     occupation
     63       2.9181      1.00000
     64       3.6742      1.00000
     65       7.7217      0.00000
     66       8.6727      0.00000
 k-point     3 :       0.0000    0.3333    0.0000
  band No.  band energies     occupation
     63       3.0995      1.00000
     64       3.4208      1.00000
     65       7.6551      0.00000
     66       8.6766      0.00000
 k-point     4 :       0.3333    0.3333    0.0000
  band No.  band energies     occupation
     63       2.9521      1.00000
     64       3.6694      1.00000
     65       7.7372      0.00000
     66       8.5152      0.00000
 k-point     5 :      -0.3333    0.3333    0.0000
  band No.  band energies     occupation
     63       2.9020      1.00000
     64       3.7039      1.00000
     65       8.3798      0.00000
     66       8.5074      0.00000
 k-point     6 :       0.0000    0.0000    0.5000
  band No.  band energies     occupation
     63       3.1714      1.00000
     64       3.3982      1.00000
     65       6.6491      0.00000
     66       8.5342      0.00000
 k-point     7 :       0.3333    0.0000    0.5000
  band No.  band energies     occupation
     63       2.9059      1.00000
     64       3.6759      1.00000
     65       7.7617      0.00000
     66       8.6027      0.00000
 k-point     8 :       0.0000    0.3333    0.5000
  band No.  band energies     occupation
     63       3.0883      1.00000
     64       3.4346      1.00000
     65       7.7903      0.00000
     66       8.5312      0.00000
 k-point     9 :       0.3333    0.3333    0.5000
  band No.  band energies     occupation
     63       2.9347      1.00000
     64       3.7722      1.00000
     65       7.7998      0.00000
     66       8.5761      0.00000
 k-point    10 :      -0.3333    0.3333    0.5000
  band No.  band energies     occupation
     63       2.8773      1.00000
     64       3.7516      1.00000
     65       8.4019      0.00000
     66       8.4507      0.00000
 k-point    11 :       0.5000    0.0000    0.5000
  band No.  band energies     occupation
     63       2.8649      1.00000
     64       3.7286      1.00000
     65       8.3601      0.00000
     66       8.4869      0.00000
```

Its gap is 6.3362 − 4.0990 = 2.237 eV, and its least direct gap among these few points 2.237 eV. The hybrid then took these settings and cycles.

```
ENCUT = 500
NBANDS = 80
ISPIN = 2
GGA = PE
LHFCALC = True
HFSCREEN = 0.20787
PRECFOCK = Fast
```

```
       N       E                     dE             d eps       ncg     rms          rms(c)
DAV:   1    -0.144554474015E+03   -0.14455E+03   -0.17583E+00  6176   0.192E+01    0.844E-01
DAV:   2    -0.144583134577E+03   -0.28661E-01   -0.20073E-01  7016   0.649E+00    0.563E-01
DAV:   3    -0.144584170434E+03   -0.10359E-02   -0.24680E-02  6764   0.266E+00    0.454E-01
DAV:   4    -0.144584039918E+03    0.13052E-03   -0.72811E-03  5368   0.162E+00    0.319E-01
DAV:   5    -0.144584102356E+03   -0.62438E-04   -0.21009E-03  3824   0.982E-01    0.233E-01
DAV:   6    -0.144584147026E+03   -0.44670E-04   -0.94284E-04  3028   0.635E-01    0.172E-01
DAV:   7    -0.144584177799E+03   -0.30774E-04   -0.50315E-04  2684   0.554E-01
   1 F= -.14458418E+03 E0= -.14458418E+03  d E =-.411999E-56  mag=     5.0000
```

These are its levels at every point that was run.

```
 spin component 1
 k-point     1 :       0.0000    0.0000    0.0000
  band No.  band energies     occupation
     68       2.8437      1.00000
     69       3.2892      1.00000
     70       6.5675      0.00000
     71       8.8584      0.00000
 k-point     2 :       0.3333    0.0000    0.0000
  band No.  band energies     occupation
     68       2.9500      1.00000
     69       3.1678      1.00000
     70       8.0560      0.00000
     71       8.8674      0.00000
 k-point     3 :       0.0000    0.3333    0.0000
  band No.  band energies     occupation
     68       2.9638      1.00000
     69       3.2627      1.00000
     70       7.9720      0.00000
     71       8.7502      0.00000
 k-point     4 :       0.3333    0.3333    0.0000
  band No.  band energies     occupation
     68       2.9444      1.00000
     69       3.2225      1.00000
     70       7.9479      0.00000
     71       8.8652      0.00000
 k-point     5 :      -0.3333    0.3333    0.0000
  band No.  band energies     occupation
     68       2.9639      1.00000
     69       3.1838      1.00000
     70       8.6410      0.00000
     71       8.8176      0.00000
 k-point     6 :       0.0000    0.0000    0.5000
  band No.  band energies     occupation
     68       2.8636      1.00000
     69       3.2657      1.00000
     70       6.6856      0.00000
     71       8.7211      0.00000
 k-point     7 :       0.3333    0.0000    0.5000
  band No.  band energies     occupation
     68       2.8565      1.00000
     69       3.1741      1.00000
     70       8.0388      0.00000
     71       8.8557      0.00000
 k-point     8 :       0.0000    0.3333    0.5000
  band No.  band energies     occupation
     68       2.8731      1.00000
     69       3.2909      1.00000
     70       8.0814      0.00000
     71       8.7495      0.00000
 k-point     9 :       0.3333    0.3333    0.5000
  band No.  band energies     occupation
     68       2.8255      1.00000
     69       3.1707      1.00000
     70       8.0609      0.00000
     71       8.7862      0.00000
 k-point    10 :      -0.3333    0.3333    0.5000
  band No.  band energies     occupation
     68       2.9112      1.00000
     69       3.1861      1.00000
     70       8.5731      0.00000
     71       8.7939      0.00000
 k-point    11 :       0.5000    0.0000    0.5000
  band No.  band energies     occupation
     68       2.8824      1.00000
     69       3.2095      1.00000
     70       8.6541      0.00000
     71       8.8419      0.00000
 spin component 2
 k-point     1 :       0.0000    0.0000    0.0000
  band No.  band energies     occupation
     63       2.2816      1.00000
     64       2.5849      1.00000
     65       6.7896      0.00000
     66       9.0884      0.00000
 k-point     2 :       0.3333    0.0000    0.0000
  band No.  band energies     occupation
     63       2.0987      1.00000
     64       2.9300      1.00000
     65       8.0122      0.00000
     66       9.0429      0.00000
 k-point     3 :       0.0000    0.3333    0.0000
  band No.  band energies     occupation
     63       2.3494      1.00000
     64       2.5972      1.00000
     65       7.9447      0.00000
     66       9.0239      0.00000
 k-point     4 :       0.3333    0.3333    0.0000
  band No.  band energies     occupation
     63       2.1424      1.00000
     64       2.9241      1.00000
     65       8.0270      0.00000
     66       8.8721      0.00000
 k-point     5 :      -0.3333    0.3333    0.0000
  band No.  band energies     occupation
     63       2.0818      1.00000
     64       2.9551      1.00000
     65       8.7196      0.00000
     66       8.8500      0.00000
 k-point     6 :       0.0000    0.0000    0.5000
  band No.  band energies     occupation
     63       2.4497      1.00000
     64       2.5714      1.00000
     65       6.8775      0.00000
     66       8.8606      0.00000
 k-point     7 :       0.3333    0.0000    0.5000
  band No.  band energies     occupation
     63       2.0937      1.00000
     64       2.9322      1.00000
     65       8.0498      0.00000
     66       8.9546      0.00000
 k-point     8 :       0.0000    0.3333    0.5000
  band No.  band energies     occupation
     63       2.3375      1.00000
     64       2.6195      1.00000
     65       8.0843      0.00000
     66       8.8972      0.00000
 k-point     9 :       0.3333    0.3333    0.5000
  band No.  band energies     occupation
     63       2.1196      1.00000
     64       3.0405      1.00000
     65       8.0931      0.00000
     66       8.9351      0.00000
 k-point    10 :      -0.3333    0.3333    0.5000
  band No.  band energies     occupation
     63       2.0586      1.00000
     64       3.0086      1.00000
     65       8.7438      0.00000
     66       8.7906      0.00000
 k-point    11 :       0.5000    0.0000    0.5000
  band No.  band energies     occupation
     63       2.0455      1.00000
     64       2.9905      1.00000
     65       8.6914      0.00000
     66       8.8319      0.00000
```

The valence top lies at (0, 0.333, 0.5) in spin 1 and the conduction bottom at Γ in spin 1, so the gap is 6.5675 − 3.2909 = 3.277 eV. Among these points the least direct gap is 3.278 eV, at Γ. At the same settings the hybrid thus changes the gap by +1.039 eV. Those settings, with no rVV10, a lower cutoff and fewer points, take the gap from r²SCAN+rVV10+U's 2.185 to 2.237 eV, which no error bar here covers. Against the gap of the spectrum's own bands, HSE06's lies 3.2766 − 2.1852 = 1.0914 eV higher. Moving all their empty levels up by that puts their least direct gap at 2.185 + 1.091 = 3.28 eV.

These are the gaps within each spin, from the levels of those two runs.

| Spin | r²SCAN+U (eV) | HSE06 (eV) | Change |
| --- | --- | --- | --- |
| 1 | 2.237 | 3.277 | +1.040 |
| 2 | 2.802 | 3.749 | +0.947 |

For an error bar both were run again on a 2×2×1 mesh. First r²SCAN+U, then HSE06:

```
 spin component 1
 k-point     1 :       0.0000    0.0000    0.0000
  band No.  band energies     occupation
     68       3.6539      1.00000
     69       4.0993      1.00000
     70       6.3421      0.00000
     71       8.4750      0.00000
```

```
 spin component 1
 k-point     1 :       0.0000    0.0000    0.0000
  band No.  band energies     occupation
     68       2.8445      1.00000
     69       3.2822      1.00000
     70       6.5954      0.00000
     71       8.8599      0.00000
```

Here the gaps are 6.3421 − 4.0993 = 2.243 eV and 6.5954 − 3.2822 = 3.313 eV, so the hybrid's change is +1.070 eV. HSE06's gaps on the two meshes differ by |3.2766 − 3.3132| = 0.0366 eV.

Spin–orbit coupling was left out, since without a U no p, d or f shell of arsenic or a heavier element makes up 5% of either band edge.

#### Which transitions are allowed

A transition's oscillator strength along an axis is f = ΔE |r|² / (ħ²/2m), with r the dipole between its two states, read from VASP's file WAVEDER. It is added up over degenerate levels, for one spin. ħ²/2m is 3.810 eV Å². Here and below, physical constants are CODATA's. V1 is the highest filled band and C1 the lowest empty one. Here a transition counts as allowed if f reaches 0.05 along some axis, as forbidden if it stays under 0.001, and as weak in between. These are the lowest at the points of the further run, among those from at most the 11 highest filled bands to at most the 7 lowest empty ones, with r²SCAN+rVV10+U's own energies.

At (0.071, 0.083, 0.125):

| ΔE (eV) | Spin | From | To | r² along x, y, z (Å²) | f along x | f along y | f along z | Kind |
| --- | --- | --- | --- | --- | --- | --- | --- | --- |
| 2.308 | 1 | V1 (Mn d 61% and O p 34%) | C1 (O p 28%, O s 27% and Sn s 26%) | 0.3225, 0.0246, 0.0166 | 0.1954 | 0.0149 | 0.0100 | allowed |
| 2.738 | 1 | V2 (Mn d 52% and O p 41%) | C1 (O p 28%, O s 27% and Sn s 26%) | 0.2606, 0.0501, 0.0277 | 0.1873 | 0.0360 | 0.0199 | allowed |
| 2.786 | 1 | V3 (Mn d 52% and O p 41%) | C1 (O p 28%, O s 27% and Sn s 26%) | 0.0390, 0.0266, 0.0012 | 0.0285 | 0.0195 | 0.0009 | weak |
| 2.839 | 1 | V4 (Mn d 57% and O p 36%) | C1 (O p 28%, O s 27% and Sn s 26%) | 0.0155, 0.5832, 0.0420 | 0.0116 | 0.4345 | 0.0313 | allowed |
| 2.982 | 1 | V5 (Mn d 60% and O p 32%) | C1 (O p 28%, O s 27% and Sn s 26%) | 0.0042, 0.4786, 0.0421 | 0.0033 | 0.3746 | 0.0330 | allowed |
| 3.183 | 2 | V1 (Mn d 61% and O p 34%) | C1 (O p 28%, Sn s 28% and O s 27%) | 0.1214, 0.0198, 0.0307 | 0.1014 | 0.0166 | 0.0256 | allowed |
| 3.415 | 1 | V6 (Mn d 62% and O p 33%) | C1 (O p 28%, O s 27% and Sn s 26%) | 0.2220, 0.0095, 0.1217 | 0.1990 | 0.0085 | 0.1090 | allowed |
| 3.569 | 2 | V2 (O p 44% and Mn d 44%) | C1 (O p 28%, Sn s 28% and O s 27%) | 0.0355, 0.0348, 0.0282 | 0.0332 | 0.0326 | 0.0264 | weak |
| 3.624 | 1 | V7 (Mn d 66% and O p 31%) | C1 (O p 28%, O s 27% and Sn s 26%) | 0.0177, 0.0043, 0.0502 | 0.0168 | 0.0041 | 0.0477 | weak |
| 3.679 | 1 | V8 (Mn d 61% and O p 35%) | C1 (O p 28%, O s 27% and Sn s 26%) | 0.0498, 0.0110, 0.0513 | 0.0481 | 0.0106 | 0.0495 | weak |
| 3.754 | 1 | V9 (Mn d 66% and O p 30%) | C1 (O p 28%, O s 27% and Sn s 26%) | 0.0545, 0.0021, 0.0014 | 0.0537 | 0.0020 | 0.0014 | allowed |
| 3.916 | 1 | V10 (Mn d 58% and O p 37%) | C1 (O p 28%, O s 27% and Sn s 26%) | 0.0206, 0.1046, 0.0015 | 0.0212 | 0.1075 | 0.0016 | allowed |

At (0.5, 0, 0.5):

| ΔE (eV) | Spin | From | To | r² along x, y, z (Å²) | f along x | f along y | f along z | Kind |
| --- | --- | --- | --- | --- | --- | --- | --- | --- |
| 4.305 | 1 | V1 (Mn d 57% and O p 36%) | C1 (Mn d 48%, O p 23% and Sn s 18%) | 0.0124, 0.0009, 0.0555 | 0.0140 | 0.0010 | 0.0627 | allowed |
| 4.443 | 1 | V1 (Mn d 57% and O p 36%) | C2 (Mn d 59%, O p 18% and Sn s 12%) | 0.0032, 0.0390, 0.0052 | 0.0037 | 0.0455 | 0.0061 | weak |
| 4.492 | 1 | V1 (Mn d 57% and O p 36%) | C3 (Mn d 77%) | 0.0123, 0.0076, 0.0010 | 0.0144 | 0.0090 | 0.0012 | weak |
| 4.608 | 2 | V1 (Mn d 49% and O p 40%) | C1 (Mn d 32%, O p 27% and Sn s 27%) | 0.0006, 0.0457, 0.0360 | 0.0008 | 0.0553 | 0.0435 | allowed |
| 4.620 | 1 | V2 (Mn d 56% and O p 37%) | C1 (Mn d 48%, O p 23% and Sn s 18%) | 0.0153, 0.0532, 0.0142 | 0.0186 | 0.0645 | 0.0172 | allowed |
| 4.711 | 2 | V1 (Mn d 49% and O p 40%) | C2 (Mn d 33%, O p 28%, O s 12% and Sn s 12%) | 0.1883, 0.0345, 0.0040 | 0.2329 | 0.0426 | 0.0049 | allowed |
| 4.737 | 1 | V3 (Mn d 60% and O p 33%) | C1 (Mn d 48%, O p 23% and Sn s 18%) | 0.0001, 0.0014, 0.0468 | 0.0002 | 0.0017 | 0.0582 | allowed |
| 4.758 | 1 | V2 (Mn d 56% and O p 37%) | C2 (Mn d 59%, O p 18% and Sn s 12%) | 0.0082, 0.0028, 0.0388 | 0.0103 | 0.0035 | 0.0485 | weak |
| 4.773 | 1 | V1 (Mn d 57% and O p 36%) | C4 (Mn d 64% and O p 19%) | 0.0079, 0.0200, 0.0125 | 0.0100 | 0.0251 | 0.0157 | weak |
| 4.791 | 2 | V1 (Mn d 49% and O p 40%) | C3 (Mn d 60%, Sn s 16% and O p 13%) | 0.0054, 0.0170, 0.0003 | 0.0067 | 0.0214 | 0.0003 | weak |
| 4.808 | 1 | V2 (Mn d 56% and O p 37%) | C3 (Mn d 77%) | 0.0237, 0.0089, 0.0039 | 0.0299 | 0.0112 | 0.0050 | weak |
| 4.875 | 1 | V3 (Mn d 60% and O p 33%) | C2 (Mn d 59%, O p 18% and Sn s 12%) | 0.0238, 0.0323, 0.0067 | 0.0305 | 0.0414 | 0.0085 | weak |

At Γ:

| ΔE (eV) | Spin | From | To | r² along x, y, z (Å²) | f along x | f along y | f along z | Kind |
| --- | --- | --- | --- | --- | --- | --- | --- | --- |
| 2.185 | 1 | V1 (Mn d 62% and O p 34%) | C1 (O s 28%, O p 26% and Sn s 26%) | 0.3840, 0.0096, 0.0063 | 0.2203 | 0.0055 | 0.0036 | allowed |
| 2.651 | 1 | V2 (Mn d 53% and O p 42%) | C1 (O s 28%, O p 26% and Sn s 26%) | 0.3201, 0.0320, 0.0003 | 0.2228 | 0.0223 | 0.0002 | allowed |
| 2.658 | 1 | V3 (Mn d 52% and O p 41%) | C1 (O s 28%, O p 26% and Sn s 26%) | 0.0003, 0.0001, 0.0033 | 0.0002 | 0.0001 | 0.0023 | weak |
| 2.743 | 1 | V4 (Mn d 53% and O p 36%) | C1 (O s 28%, O p 26% and Sn s 26%) | 0.0075, 0.1498, 0.0094 | 0.0054 | 0.1079 | 0.0068 | allowed |
| 2.796 | 1 | V5 (Mn d 61% and O p 33%) | C1 (O s 28%, O p 26% and Sn s 26%) | 0.0262, 1.1751, 0.0000 | 0.0192 | 0.8622 | 0.0000 | allowed |
| 3.113 | 2 | V1 (Mn d 62% and O p 33%) | C1 (Sn s 29%, O s 28% and O p 27%) | 0.2253, 0.0363, 0.0019 | 0.1841 | 0.0296 | 0.0015 | allowed |
| 3.292 | 1 | V6 (Mn d 61% and O p 34%) | C1 (O s 28%, O p 26% and Sn s 26%) | 0.3359, 0.0127, 0.1592 | 0.2903 | 0.0110 | 0.1376 | allowed |
| 3.502 | 2 | V2 (Mn d 46% and O p 43%) | C1 (Sn s 29%, O s 28% and O p 27%) | 0.0037, 0.0145, 0.0026 | 0.0034 | 0.0133 | 0.0024 | weak |
| 3.536 | 1 | V7 (Mn d 67% and O p 31%) | C1 (O s 28%, O p 26% and Sn s 26%) | 0.0150, 0.0008, 0.0286 | 0.0139 | 0.0008 | 0.0266 | weak |
| 3.555 | 1 | V8 (Mn d 61% and O p 36%) | C1 (O s 28%, O p 26% and Sn s 26%) | 0.0582, 0.0074, 0.0742 | 0.0543 | 0.0069 | 0.0692 | allowed |
| 3.634 | 1 | V9 (Mn d 65% and O p 31%) | C1 (O s 28%, O p 26% and Sn s 26%) | 0.0624, 0.0031, 0.0005 | 0.0596 | 0.0030 | 0.0004 | allowed |
| 3.805 | 1 | V10 (Mn d 59% and O p 36%) | C1 (O s 28%, O p 26% and Sn s 26%) | 0.0243, 0.1051, 0.0004 | 0.0243 | 0.1050 | 0.0004 | allowed |

The lowest transition, at Γ, goes from Mn d 62% and O p 34% to O s 28%, O p 26% and Sn s 26%. It is allowed, with f = 0.220 along x.

#### The spectrum

These are rows of VASP's imaginary part, every 0.1 eV and then every 0.5, on the 7×6×4 mesh, from just under the gap, before any shift.

```
  frequency dependent IMAGINARY DIELECTRIC FUNCTION (independent particle, no local field effects) density-density
     E(ev)      X         Y         Z
    1.900000    0.000000    0.000000    0.000000
    2.000000    0.000006    0.000000    0.000000
    2.100000    0.001199    0.000070    0.000074
    2.200000    0.034484    0.001863    0.002187
    2.300000    0.169949    0.009294    0.009864
    2.400000    0.269055    0.018869    0.011566
    2.500000    0.245875    0.024824    0.013341
    2.600000    0.207646    0.034762    0.013495
    2.700000    0.206088    0.084450    0.039799
    2.800000    0.244265    0.329241    0.117889
    2.900000    0.325082    0.538780    0.205417
    3.000000    0.412796    0.610324    0.230127
    3.100000    0.365844    0.503604    0.208926
    3.200000    0.283331    0.434939    0.229807
    3.300000    0.306781    0.647493    0.215278
    3.400000    0.366721    0.599302    0.333870
    3.500000    0.407680    0.503519    0.518841
    3.600000    0.382646    0.461835    0.610177
    3.700000    0.383993    0.393810    0.662479
    3.800000    0.412724    0.368073    0.558102
    3.900000    0.445190    0.436424    0.591689
    4.000000    0.504783    0.594103    0.674600
    4.100000    0.440083    0.612794    0.685172
    4.200000    0.494725    0.688568    0.732458
    4.300000    0.782209    0.666582    0.814770
    4.400000    1.008928    0.685395    0.984981
    4.500000    1.021092    0.737122    0.983537
    4.600000    1.073416    0.761879    0.928617
    4.700000    1.161513    0.952390    0.990552
    4.800000    1.190540    1.177722    1.005927
    4.900000    1.294539    1.191995    1.118895
    5.000000    1.488893    1.169485    1.384560
    5.100000    1.557497    1.279308    1.397473
    5.200000    1.594440    1.327998    1.449197
    5.300000    1.697420    1.388123    1.541516
    5.400000    1.822888    1.590308    1.644368
    5.500000    1.787415    1.744611    1.751103
    5.600000    1.914237    1.852873    1.834482
    5.700000    2.065347    1.861306    1.783328
    5.800000    2.089499    1.989104    1.861206
    5.900000    2.302153    2.042662    1.963114
    6.000000    2.383193    2.006807    1.966713
    6.100000    2.205761    1.919881    1.988375
    6.200000    2.277509    2.025517    2.229787
    6.300000    2.510614    2.197147    2.499946
    6.400000    2.659320    2.265669    2.858756
    6.500000    3.000234    2.588980    3.102248
    6.600000    3.192918    2.873977    2.998275
    6.700000    3.253603    3.166369    2.977527
    6.800000    3.203571    3.351085    2.853878
    6.900000    3.332896    3.341667    2.691858
    7.000000    3.474439    3.327066    2.751780
    7.100000    3.675282    3.296481    2.887581
    7.200000    3.698791    3.280875    2.863324
    7.300000    3.731534    3.477713    2.901902
    7.400000    3.776172    3.581331    2.891078
    7.500000    3.955774    3.570920    2.968348
    7.600000    3.887848    3.589721    3.044772
    7.700000    3.790205    3.674208    3.089725
    7.800000    3.626586    3.503778    3.044575
    7.900000    3.428358    3.285302    3.027739
    8.000000    3.365757    3.252666    2.982435
    8.100000    3.444801    3.267357    2.997799
    8.200000    3.441974    3.230157    2.918509
    8.300000    3.405843    3.317005    2.893142
    8.400000    3.253989    3.445853    2.877057
    8.500000    3.200792    3.610974    2.893359
    8.600000    3.113848    3.436176    2.812715
    8.700000    3.180128    3.262912    2.764640
    8.800000    3.280368    3.206378    2.733985
    8.900000    3.212640    3.145119    2.772105
    9.000000    3.211024    3.258241    2.795461
    9.100000    3.322301    3.416647    2.876932
    9.200000    3.427673    3.368598    2.804488
    9.300000    3.472445    3.226684    2.666676
    9.400000    3.329913    3.248611    2.686062
    9.500000    3.175762    3.323615    2.733213
    9.600000    3.187964    3.306325    2.635122
    9.700000    3.244680    3.250089    2.606701
    9.800000    3.305757    3.222247    2.700520
    9.900000    3.365594    3.180728    2.628535
   10.000000    3.296347    3.139036    2.556271
   10.100000    3.311221    3.163436    2.670167
   10.200000    3.232014    3.114780    2.665978
   10.300000    3.130808    3.081662    2.523176
   10.400000    3.237862    3.069459    2.426543
   10.500000    3.177889    2.982565    2.356519
   10.600000    2.934588    2.913661    2.259847
   10.700000    2.812412    2.886202    2.183666
   10.800000    2.710326    2.858369    2.127584
   10.900000    2.640479    2.831728    2.165890
   11.000000    2.621436    2.738619    2.231615
   11.100000    2.583955    2.529860    2.215214
   11.200000    2.541059    2.370846    2.251849
   11.300000    2.468443    2.346896    2.283253
   11.400000    2.429975    2.411566    2.288351
   11.500000    2.478691    2.560022    2.387338
   11.600000    2.578592    2.561698    2.403641
   11.700000    2.603395    2.445057    2.446096
   11.800000    2.473325    2.375590    2.452947
   11.900000    2.373004    2.345262    2.328438
   12.000000    2.418276    2.362709    2.306601
   12.100000    2.423093    2.384286    2.266388
   12.500000    2.191014    2.426636    2.307408
   13.000000    2.216405    2.080352    2.436567
   13.500000    2.014059    1.999243    2.364558
   14.000000    1.735510    1.933531    2.244580
   14.500000    1.875538    1.819443    2.041583
   15.000000    1.944549    1.965086    1.896579
   15.500000    2.153310    2.074006    1.927791
   16.000000    1.884846    1.887292    1.840548
   16.500000    1.870532    1.913552    1.797921
   17.000000    1.788200    1.728153    1.695537
   17.500000    1.537541    1.459393    1.496280
   18.000000    1.317336    1.345503    1.399027
   18.500000    1.201740    1.221353    1.215320
   19.000000    1.084861    1.100190    1.170618
   19.500000    0.982245    0.987076    1.099913
   20.000000    0.910885    0.924353    0.966522
   20.500000    0.856974    0.863377    0.914050
   21.000000    0.771231    0.826864    0.820752
   21.500000    0.750658    0.768346    0.801006
   22.000000    0.709727    0.687813    0.730694
   22.500000    0.628437    0.669391    0.717692
   23.000000    0.629118    0.613573    0.683203
   23.500000    0.598960    0.565098    0.647093
```

Every transition under 30 eV was moved up by the 1.091 eV that brings the gap to HSE06's, with its dipole kept, and ε₁ was found again. That takes the mean static permittivity from 3.52 to 3.24, with principal values from 3.12 to 3.32.

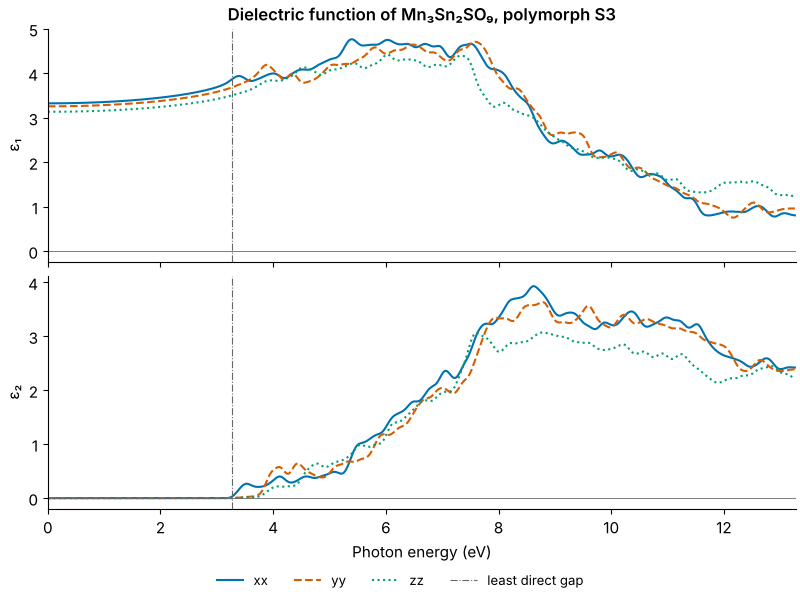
The real (top) and imaginary (bottom) diagonal parts of the dielectric tensor from independent transitions in r²SCAN+rVV10+U, moved up by 1.09 eV to HSE06's gap, smoothed by 0.05 eV.

The table gives the tensor that results, in the axes above, each value as a mean over 0.02 eV. The complex index is n + ik = √ε, the absorption coefficient is α = 4πk/λ, and the reflectance face on is |(√ε − 1)/(√ε + 1)|². In the table n, k and α are those of the mean of the tensor's diagonal, and R is the mean over its three principal polarisations.

| Energy (eV) | ε₁ xx | ε₁ yy | ε₁ zz | ε₁ xy | ε₁ xz | ε₁ yz | ε₂ xx | ε₂ yy | ε₂ zz | ε₂ xy | ε₂ xz | ε₂ yz | n | k | α (1/µm) | R (%) |
| --- | --- | --- | --- | --- | --- | --- | --- | --- | --- | --- | --- | --- | --- | --- | --- | --- |
| 0.0 | 3.32 | 3.26 | 3.13 | 0.00 | 0.01 | -0.05 | 0.00 | 0.00 | 0.00 | 0.00 | 0.00 | 0.00 | 1.800 | 0.000 | 0.00 | 8.2 |
| 0.5 | 3.33 | 3.26 | 3.14 | 0.00 | 0.01 | -0.05 | 0.00 | 0.00 | 0.00 | 0.00 | 0.00 | 0.00 | 1.802 | 0.000 | 0.00 | 8.2 |
| 1.0 | 3.35 | 3.29 | 3.16 | 0.00 | 0.01 | -0.05 | 0.00 | 0.00 | 0.00 | 0.00 | 0.00 | 0.00 | 1.807 | 0.000 | 0.00 | 8.3 |
| 1.5 | 3.39 | 3.32 | 3.19 | 0.00 | 0.01 | -0.05 | 0.00 | 0.00 | 0.00 | 0.00 | 0.00 | 0.00 | 1.817 | 0.000 | 0.00 | 8.4 |
| 2.0 | 3.45 | 3.38 | 3.24 | 0.00 | 0.01 | -0.05 | 0.00 | 0.00 | 0.00 | 0.00 | 0.00 | 0.00 | 1.833 | 0.000 | 0.00 | 8.6 |
| 2.3 | 3.50 | 3.42 | 3.28 | 0.00 | 0.01 | -0.05 | 0.00 | 0.00 | 0.00 | 0.00 | 0.00 | 0.00 | 1.845 | 0.000 | 0.00 | 8.8 |
| 2.4 | 3.52 | 3.44 | 3.30 | 0.00 | 0.01 | -0.05 | 0.00 | 0.00 | 0.00 | 0.00 | 0.00 | 0.00 | 1.850 | 0.000 | 0.00 | 8.9 |
| 2.5 | 3.54 | 3.46 | 3.32 | 0.00 | 0.01 | -0.05 | 0.00 | 0.00 | 0.00 | 0.00 | 0.00 | 0.00 | 1.855 | 0.000 | 0.00 | 9.0 |
| 2.6 | 3.57 | 3.48 | 3.33 | 0.00 | 0.01 | -0.05 | 0.00 | 0.00 | 0.00 | 0.00 | 0.00 | 0.00 | 1.860 | 0.000 | 0.00 | 9.0 |
| 2.7 | 3.59 | 3.50 | 3.35 | 0.00 | 0.01 | -0.05 | 0.00 | 0.00 | 0.00 | 0.00 | 0.00 | 0.00 | 1.866 | 0.000 | 0.00 | 9.1 |
| 2.8 | 3.62 | 3.53 | 3.37 | 0.00 | 0.01 | -0.06 | 0.00 | 0.00 | 0.00 | 0.00 | 0.00 | 0.00 | 1.873 | 0.000 | 0.00 | 9.2 |
| 2.9 | 3.65 | 3.55 | 3.40 | 0.00 | 0.01 | -0.06 | 0.00 | 0.00 | 0.00 | 0.00 | 0.00 | 0.00 | 1.880 | 0.000 | 0.00 | 9.3 |
| 3.0 | 3.69 | 3.58 | 3.42 | 0.00 | 0.01 | -0.06 | 0.00 | 0.00 | 0.00 | 0.00 | 0.00 | 0.00 | 1.888 | 0.000 | 0.00 | 9.4 |
| 3.1 | 3.73 | 3.62 | 3.45 | 0.00 | 0.01 | -0.06 | 0.00 | 0.00 | 0.00 | 0.00 | 0.00 | 0.00 | 1.897 | 0.000 | 0.00 | 9.6 |
| 3.2 | 3.80 | 3.65 | 3.48 | -0.01 | 0.00 | -0.06 | 0.00 | 0.00 | 0.00 | 0.00 | 0.00 | 0.00 | 1.909 | 0.000 | 0.00 | 9.8 |
| 3.3 | 3.90 | 3.70 | 3.52 | -0.02 | 0.00 | -0.06 | 0.04 | 0.00 | 0.00 | -0.01 | 0.00 | 0.00 | 1.925 | 0.004 | 0.14 | 10.0 |
| 3.4 | 3.95 | 3.75 | 3.55 | -0.01 | -0.01 | -0.06 | 0.18 | 0.01 | 0.01 | -0.04 | 0.00 | 0.00 | 1.937 | 0.017 | 0.58 | 10.2 |
| 3.5 | 3.89 | 3.80 | 3.59 | 0.03 | -0.01 | -0.07 | 0.28 | 0.02 | 0.01 | -0.05 | -0.02 | 0.00 | 1.939 | 0.027 | 0.95 | 10.2 |
| 3.6 | 3.81 | 3.86 | 3.63 | 0.06 | 0.01 | -0.07 | 0.24 | 0.03 | 0.01 | -0.01 | -0.02 | -0.01 | 1.941 | 0.024 | 0.89 | 10.3 |
| 3.7 | 3.86 | 3.96 | 3.69 | 0.03 | 0.01 | -0.07 | 0.20 | 0.04 | 0.01 | 0.04 | -0.03 | -0.01 | 1.959 | 0.022 | 0.82 | 10.5 |
| 3.8 | 3.91 | 4.12 | 3.78 | -0.03 | 0.02 | -0.06 | 0.21 | 0.10 | 0.05 | 0.05 | -0.02 | -0.02 | 1.984 | 0.030 | 1.16 | 10.9 |
| 3.9 | 3.97 | 4.22 | 3.84 | -0.07 | 0.03 | -0.06 | 0.25 | 0.36 | 0.13 | -0.04 | -0.03 | -0.01 | 2.004 | 0.062 | 2.44 | 11.2 |
| 4.0 | 4.01 | 4.07 | 3.84 | 0.03 | 0.05 | -0.06 | 0.32 | 0.53 | 0.21 | -0.10 | -0.01 | -0.02 | 1.995 | 0.088 | 3.58 | 11.1 |
| 4.1 | 3.96 | 3.96 | 3.82 | 0.11 | 0.04 | -0.05 | 0.42 | 0.60 | 0.22 | -0.02 | 0.00 | -0.03 | 1.981 | 0.105 | 4.37 | 11.0 |
| 4.2 | 3.87 | 3.82 | 3.86 | 0.09 | 0.06 | -0.04 | 0.35 | 0.49 | 0.21 | 0.03 | 0.01 | -0.01 | 1.964 | 0.089 | 3.79 | 10.7 |
| 4.3 | 3.95 | 4.00 | 3.91 | 0.10 | 0.05 | -0.04 | 0.28 | 0.44 | 0.23 | 0.08 | 0.04 | 0.00 | 1.991 | 0.079 | 3.44 | 11.0 |
| 4.4 | 4.05 | 3.97 | 4.01 | 0.02 | 0.02 | -0.06 | 0.31 | 0.67 | 0.22 | 0.18 | 0.03 | 0.01 | 2.004 | 0.100 | 4.44 | 11.3 |
| 4.5 | 4.09 | 3.78 | 4.15 | -0.14 | 0.03 | -0.06 | 0.38 | 0.61 | 0.36 | 0.14 | 0.02 | -0.02 | 2.005 | 0.112 | 5.10 | 11.3 |
| 4.6 | 4.08 | 3.80 | 4.12 | -0.17 | 0.04 | -0.02 | 0.41 | 0.49 | 0.52 | -0.01 | 0.05 | -0.02 | 2.003 | 0.119 | 5.53 | 11.3 |
| 4.7 | 4.10 | 3.84 | 4.07 | -0.09 | 0.02 | -0.01 | 0.37 | 0.45 | 0.61 | -0.09 | 0.08 | 0.02 | 2.004 | 0.119 | 5.68 | 11.3 |
| 4.8 | 4.20 | 3.92 | 3.97 | -0.02 | -0.05 | -0.04 | 0.38 | 0.39 | 0.66 | -0.10 | 0.08 | 0.06 | 2.011 | 0.118 | 5.76 | 11.4 |
| 4.9 | 4.24 | 4.03 | 3.97 | 0.04 | -0.07 | -0.07 | 0.42 | 0.38 | 0.56 | -0.05 | 0.01 | 0.04 | 2.024 | 0.112 | 5.55 | 11.6 |
| 5.0 | 4.32 | 4.19 | 4.08 | 0.03 | -0.02 | -0.07 | 0.46 | 0.45 | 0.60 | -0.01 | -0.02 | 0.04 | 2.052 | 0.123 | 6.24 | 12.0 |
| 5.1 | 4.34 | 4.19 | 4.08 | 0.02 | 0.00 | -0.09 | 0.50 | 0.60 | 0.67 | 0.01 | 0.02 | 0.02 | 2.055 | 0.144 | 7.45 | 12.1 |
| 5.2 | 4.42 | 4.19 | 4.11 | -0.02 | -0.07 | -0.06 | 0.43 | 0.61 | 0.69 | 0.01 | 0.03 | 0.02 | 2.064 | 0.140 | 7.37 | 12.2 |
| 5.3 | 4.68 | 4.22 | 4.17 | -0.02 | -0.08 | -0.08 | 0.51 | 0.69 | 0.74 | -0.01 | -0.05 | 0.05 | 2.093 | 0.155 | 8.32 | 12.7 |
| 5.4 | 4.80 | 4.21 | 4.23 | -0.01 | 0.01 | -0.09 | 0.81 | 0.67 | 0.82 | -0.03 | -0.11 | 0.04 | 2.109 | 0.181 | 9.92 | 13.0 |
| 5.5 | 4.67 | 4.31 | 4.21 | 0.01 | 0.09 | -0.09 | 1.02 | 0.69 | 0.99 | -0.01 | -0.03 | 0.07 | 2.108 | 0.214 | 11.91 | 13.1 |
| 5.6 | 4.61 | 4.36 | 4.09 | -0.01 | 0.03 | -0.13 | 1.02 | 0.74 | 0.98 | 0.02 | 0.07 | 0.08 | 2.098 | 0.218 | 12.35 | 13.0 |
| 5.7 | 4.64 | 4.49 | 4.16 | -0.07 | -0.07 | -0.16 | 1.09 | 0.77 | 0.94 | 0.00 | 0.03 | 0.06 | 2.116 | 0.220 | 12.73 | 13.3 |
| 5.8 | 4.64 | 4.61 | 4.21 | -0.05 | -0.06 | -0.20 | 1.17 | 0.98 | 0.99 | -0.08 | -0.06 | 0.06 | 2.133 | 0.246 | 14.44 | 13.6 |
| 5.9 | 4.66 | 4.52 | 4.27 | 0.02 | 0.00 | -0.23 | 1.19 | 1.18 | 1.00 | -0.11 | -0.06 | 0.01 | 2.133 | 0.263 | 15.72 | 13.7 |
| 6.0 | 4.77 | 4.42 | 4.45 | 0.09 | -0.01 | -0.23 | 1.31 | 1.18 | 1.14 | -0.05 | -0.06 | -0.03 | 2.150 | 0.281 | 17.10 | 14.0 |
| 6.1 | 4.73 | 4.49 | 4.37 | 0.06 | 0.04 | -0.21 | 1.50 | 1.17 | 1.40 | 0.02 | -0.09 | -0.07 | 2.152 | 0.315 | 19.47 | 14.2 |
| 6.2 | 4.65 | 4.53 | 4.27 | 0.00 | 0.07 | -0.20 | 1.56 | 1.29 | 1.39 | 0.01 | -0.06 | -0.08 | 2.143 | 0.330 | 20.76 | 14.2 |
| 6.3 | 4.65 | 4.52 | 4.31 | 0.00 | 0.10 | -0.18 | 1.61 | 1.33 | 1.46 | -0.03 | -0.04 | -0.12 | 2.147 | 0.341 | 21.78 | 14.3 |
| 6.4 | 4.68 | 4.62 | 4.31 | 0.05 | 0.08 | -0.15 | 1.71 | 1.41 | 1.55 | -0.07 | 0.03 | -0.11 | 2.161 | 0.360 | 23.35 | 14.6 |
| 6.5 | 4.57 | 4.66 | 4.30 | 0.12 | 0.02 | -0.15 | 1.81 | 1.60 | 1.66 | 0.02 | 0.02 | -0.10 | 2.159 | 0.392 | 25.80 | 14.8 |
| 6.6 | 4.61 | 4.60 | 4.27 | 0.02 | 0.01 | -0.17 | 1.78 | 1.75 | 1.77 | 0.09 | -0.01 | -0.10 | 2.159 | 0.409 | 27.38 | 14.9 |
| 6.7 | 4.68 | 4.48 | 4.14 | -0.04 | 0.03 | -0.17 | 1.93 | 1.86 | 1.83 | 0.03 | -0.08 | -0.13 | 2.151 | 0.436 | 29.60 | 15.0 |
| 6.8 | 4.60 | 4.47 | 4.15 | -0.02 | 0.11 | -0.15 | 2.07 | 1.86 | 1.78 | -0.01 | -0.07 | -0.14 | 2.146 | 0.443 | 30.55 | 14.9 |
| 6.9 | 4.61 | 4.46 | 4.21 | -0.03 | 0.16 | -0.15 | 2.10 | 2.00 | 1.87 | -0.06 | -0.01 | -0.14 | 2.154 | 0.463 | 32.35 | 15.2 |
| 7.0 | 4.60 | 4.33 | 4.17 | 0.09 | 0.14 | -0.16 | 2.33 | 2.05 | 1.97 | -0.10 | 0.06 | -0.17 | 2.147 | 0.493 | 34.99 | 15.3 |
| 7.1 | 4.35 | 4.26 | 4.15 | 0.14 | 0.10 | -0.12 | 2.37 | 2.00 | 1.97 | 0.03 | 0.05 | -0.20 | 2.122 | 0.498 | 35.82 | 15.1 |
| 7.2 | 4.38 | 4.36 | 4.29 | 0.05 | 0.13 | -0.12 | 2.20 | 1.92 | 2.00 | 0.07 | 0.06 | -0.19 | 2.138 | 0.476 | 34.77 | 15.1 |
| 7.3 | 4.61 | 4.54 | 4.41 | 0.04 | 0.12 | -0.12 | 2.29 | 2.04 | 2.25 | 0.02 | 0.13 | -0.26 | 2.185 | 0.503 | 37.18 | 15.9 |
| 7.4 | 4.63 | 4.53 | 4.39 | 0.09 | 0.06 | -0.01 | 2.52 | 2.20 | 2.51 | 0.04 | 0.16 | -0.31 | 2.195 | 0.549 | 41.17 | 16.5 |
| 7.5 | 4.68 | 4.68 | 4.29 | 0.09 | 0.02 | 0.07 | 2.69 | 2.30 | 2.90 | 0.15 | 0.13 | -0.24 | 2.214 | 0.594 | 45.13 | 17.2 |
| 7.6 | 4.59 | 4.72 | 3.84 | -0.06 | 0.04 | 0.11 | 3.03 | 2.61 | 3.10 | 0.15 | 0.15 | -0.20 | 2.196 | 0.664 | 51.11 | 17.7 |
| 7.7 | 4.37 | 4.65 | 3.58 | -0.06 | -0.04 | 0.16 | 3.20 | 2.91 | 3.00 | 0.07 | 0.21 | -0.08 | 2.166 | 0.701 | 54.70 | 17.7 |
| 7.8 | 4.14 | 4.46 | 3.41 | -0.07 | -0.15 | 0.06 | 3.25 | 3.19 | 2.97 | 0.08 | 0.15 | 0.03 | 2.131 | 0.736 | 58.17 | 17.6 |
| 7.9 | 4.09 | 4.17 | 3.23 | -0.09 | -0.16 | -0.04 | 3.21 | 3.35 | 2.83 | 0.04 | 0.02 | -0.01 | 2.095 | 0.748 | 59.86 | 17.3 |
| 8.0 | 4.07 | 3.91 | 3.28 | -0.09 | -0.07 | -0.04 | 3.34 | 3.33 | 2.68 | 0.02 | -0.01 | -0.06 | 2.077 | 0.751 | 60.86 | 17.1 |
| 8.1 | 4.00 | 3.79 | 3.36 | -0.09 | -0.08 | -0.02 | 3.50 | 3.35 | 2.77 | -0.03 | 0.04 | -0.03 | 2.077 | 0.772 | 63.38 | 17.4 |
| 8.2 | 3.78 | 3.63 | 3.24 | -0.06 | -0.12 | -0.10 | 3.69 | 3.29 | 2.90 | -0.03 | -0.02 | 0.00 | 2.048 | 0.804 | 66.80 | 17.5 |
| 8.3 | 3.58 | 3.67 | 3.15 | -0.07 | -0.09 | -0.16 | 3.70 | 3.28 | 2.86 | -0.01 | -0.07 | -0.09 | 2.030 | 0.807 | 67.92 | 17.4 |
| 8.4 | 3.44 | 3.62 | 3.10 | -0.12 | -0.02 | -0.12 | 3.72 | 3.48 | 2.90 | -0.08 | -0.13 | -0.18 | 2.020 | 0.833 | 70.93 | 17.6 |
| 8.5 | 3.36 | 3.39 | 3.06 | -0.03 | 0.09 | 0.00 | 3.78 | 3.58 | 2.89 | -0.17 | -0.10 | -0.17 | 2.000 | 0.855 | 73.66 | 17.7 |
| 8.6 | 3.12 | 3.22 | 3.02 | 0.10 | 0.14 | -0.02 | 3.96 | 3.57 | 2.98 | -0.14 | 0.03 | -0.06 | 1.976 | 0.887 | 77.28 | 18.0 |
| 8.7 | 2.80 | 3.10 | 2.92 | 0.14 | 0.04 | -0.13 | 3.88 | 3.59 | 3.05 | 0.02 | 0.10 | -0.08 | 1.938 | 0.905 | 79.79 | 18.0 |
| 8.8 | 2.61 | 2.88 | 2.76 | -0.01 | -0.03 | -0.13 | 3.78 | 3.67 | 3.08 | 0.08 | 0.08 | -0.19 | 1.899 | 0.924 | 82.43 | 17.9 |
| 8.9 | 2.44 | 2.61 | 2.65 | -0.06 | -0.07 | -0.08 | 3.62 | 3.49 | 3.04 | -0.02 | 0.01 | -0.22 | 1.846 | 0.916 | 82.65 | 17.4 |
| 9.0 | 2.41 | 2.61 | 2.55 | -0.01 | 0.00 | -0.05 | 3.42 | 3.27 | 3.03 | -0.07 | -0.05 | -0.28 | 1.821 | 0.890 | 81.17 | 16.7 |
| 9.1 | 2.50 | 2.69 | 2.49 | 0.05 | 0.02 | 0.09 | 3.37 | 3.26 | 2.99 | -0.06 | 0.02 | -0.28 | 1.825 | 0.878 | 80.97 | 16.6 |
| 9.2 | 2.46 | 2.63 | 2.40 | 0.06 | 0.00 | 0.14 | 3.44 | 3.26 | 2.99 | 0.01 | -0.02 | -0.18 | 1.813 | 0.891 | 83.06 | 16.7 |
| 9.3 | 2.35 | 2.67 | 2.32 | 0.00 | 0.07 | 0.11 | 3.44 | 3.24 | 2.91 | 0.04 | -0.03 | -0.13 | 1.799 | 0.889 | 83.77 | 16.6 |
| 9.4 | 2.20 | 2.67 | 2.30 | -0.03 | 0.09 | 0.12 | 3.40 | 3.33 | 2.90 | -0.01 | 0.06 | -0.10 | 1.787 | 0.898 | 85.51 | 16.6 |
| 9.5 | 2.16 | 2.63 | 2.25 | -0.01 | 0.02 | 0.11 | 3.24 | 3.46 | 2.87 | -0.06 | 0.10 | -0.06 | 1.776 | 0.898 | 86.48 | 16.5 |
| 9.6 | 2.18 | 2.36 | 2.18 | 0.03 | -0.02 | 0.10 | 3.20 | 3.61 | 2.90 | -0.06 | 0.06 | 0.00 | 1.757 | 0.921 | 89.61 | 16.8 |
| 9.7 | 2.20 | 2.10 | 2.09 | 0.04 | -0.01 | 0.03 | 3.11 | 3.41 | 2.80 | -0.05 | 0.00 | 0.05 | 1.718 | 0.905 | 89.00 | 16.2 |
| 9.8 | 2.30 | 2.11 | 2.10 | 0.07 | 0.06 | -0.06 | 3.20 | 3.26 | 2.76 | -0.05 | 0.01 | 0.04 | 1.722 | 0.892 | 88.55 | 16.0 |
| 9.9 | 2.17 | 2.12 | 2.11 | 0.08 | 0.05 | -0.15 | 3.28 | 3.20 | 2.73 | -0.02 | 0.09 | -0.03 | 1.713 | 0.896 | 89.91 | 16.0 |
| 10.0 | 2.12 | 2.18 | 2.10 | 0.08 | -0.02 | -0.14 | 3.20 | 3.15 | 2.78 | 0.01 | 0.09 | -0.14 | 1.710 | 0.889 | 90.15 | 15.9 |
| 10.1 | 2.17 | 2.24 | 2.07 | 0.05 | -0.04 | -0.08 | 3.20 | 3.27 | 2.80 | 0.01 | 0.04 | -0.19 | 1.722 | 0.897 | 91.86 | 16.1 |
| 10.2 | 2.17 | 2.09 | 1.97 | 0.09 | 0.01 | -0.02 | 3.33 | 3.42 | 2.87 | 0.00 | 0.01 | -0.18 | 1.717 | 0.934 | 96.58 | 16.8 |
| 10.3 | 2.03 | 1.88 | 1.80 | 0.09 | 0.04 | -0.03 | 3.45 | 3.36 | 2.80 | 0.06 | 0.07 | -0.18 | 1.678 | 0.955 | 99.66 | 16.9 |
| 10.4 | 1.81 | 1.86 | 1.81 | 0.06 | 0.01 | 0.01 | 3.47 | 3.22 | 2.66 | 0.06 | 0.09 | -0.23 | 1.649 | 0.945 | 99.59 | 16.6 |
| 10.5 | 1.65 | 1.89 | 1.86 | 0.07 | -0.01 | 0.08 | 3.31 | 3.25 | 2.70 | 0.08 | 0.10 | -0.19 | 1.639 | 0.942 | 100.20 | 16.5 |
| 10.6 | 1.69 | 1.81 | 1.76 | 0.03 | -0.03 | 0.07 | 3.17 | 3.33 | 2.73 | 0.11 | 0.09 | -0.15 | 1.626 | 0.946 | 101.60 | 16.5 |
| 10.7 | 1.75 | 1.66 | 1.70 | -0.02 | -0.05 | 0.08 | 3.20 | 3.30 | 2.62 | 0.09 | 0.09 | -0.18 | 1.611 | 0.943 | 102.32 | 16.4 |
| 10.8 | 1.71 | 1.60 | 1.77 | -0.01 | -0.04 | 0.13 | 3.25 | 3.24 | 2.62 | 0.06 | 0.05 | -0.15 | 1.608 | 0.944 | 103.32 | 16.4 |
| 10.9 | 1.67 | 1.54 | 1.69 | -0.01 | 0.00 | 0.13 | 3.31 | 3.22 | 2.71 | 0.08 | 0.09 | -0.10 | 1.601 | 0.963 | 106.35 | 16.7 |
| 11.0 | 1.51 | 1.47 | 1.57 | -0.04 | -0.07 | 0.12 | 3.37 | 3.18 | 2.62 | 0.08 | 0.13 | -0.05 | 1.570 | 0.973 | 108.52 | 16.8 |
| 11.1 | 1.41 | 1.44 | 1.63 | -0.06 | -0.11 | 0.08 | 3.29 | 3.14 | 2.56 | 0.06 | 0.09 | -0.03 | 1.556 | 0.963 | 108.36 | 16.6 |
| 11.2 | 1.32 | 1.38 | 1.60 | -0.08 | -0.12 | 0.04 | 3.31 | 3.16 | 2.68 | 0.04 | 0.04 | -0.03 | 1.550 | 0.983 | 111.62 | 17.0 |
| 11.3 | 1.18 | 1.29 | 1.41 | -0.11 | -0.08 | 0.01 | 3.21 | 3.10 | 2.65 | -0.03 | 0.04 | -0.03 | 1.508 | 0.991 | 113.53 | 17.1 |
| 11.4 | 1.21 | 1.26 | 1.34 | -0.01 | -0.10 | -0.05 | 3.14 | 3.08 | 2.51 | -0.11 | 0.02 | -0.04 | 1.490 | 0.977 | 112.84 | 16.7 |
| 11.5 | 1.12 | 1.16 | 1.34 | 0.09 | -0.04 | -0.10 | 3.25 | 3.07 | 2.42 | 0.00 | 0.03 | -0.14 | 1.477 | 0.987 | 115.08 | 16.9 |
| 11.6 | 0.85 | 1.07 | 1.31 | 0.01 | -0.11 | -0.02 | 3.15 | 2.97 | 2.35 | 0.07 | 0.10 | -0.24 | 1.432 | 0.986 | 115.92 | 16.8 |
| 11.7 | 0.80 | 1.08 | 1.33 | -0.04 | -0.18 | 0.07 | 2.93 | 2.91 | 2.26 | 0.05 | 0.04 | -0.24 | 1.409 | 0.958 | 113.58 | 16.2 |
| 11.8 | 0.81 | 1.03 | 1.37 | -0.08 | -0.18 | 0.13 | 2.79 | 2.88 | 2.17 | 0.01 | -0.04 | -0.20 | 1.395 | 0.938 | 112.16 | 15.8 |
| 11.9 | 0.85 | 0.99 | 1.47 | -0.05 | -0.12 | 0.12 | 2.70 | 2.85 | 2.13 | -0.06 | -0.08 | -0.16 | 1.394 | 0.918 | 110.76 | 15.3 |
| 12.0 | 0.88 | 0.89 | 1.55 | 0.03 | -0.11 | 0.13 | 2.64 | 2.83 | 2.18 | -0.07 | -0.08 | -0.16 | 1.394 | 0.914 | 111.22 | 15.3 |
| 12.1 | 0.90 | 0.78 | 1.54 | 0.07 | -0.06 | 0.15 | 2.61 | 2.72 | 2.23 | 0.00 | -0.11 | -0.16 | 1.381 | 0.913 | 111.99 | 15.3 |
| 12.2 | 0.89 | 0.74 | 1.54 | 0.03 | -0.03 | 0.19 | 2.58 | 2.52 | 2.21 | 0.06 | -0.07 | -0.15 | 1.363 | 0.894 | 110.60 | 14.9 |
| 12.3 | 0.88 | 0.87 | 1.58 | -0.04 | -0.03 | 0.19 | 2.54 | 2.37 | 2.27 | 0.06 | -0.07 | -0.10 | 1.369 | 0.874 | 109.02 | 14.4 |
| 12.4 | 0.88 | 0.99 | 1.53 | -0.05 | -0.02 | 0.19 | 2.46 | 2.34 | 2.27 | -0.01 | -0.06 | -0.07 | 1.369 | 0.861 | 108.19 | 14.1 |
| 12.5 | 0.98 | 1.11 | 1.59 | -0.01 | -0.03 | 0.15 | 2.43 | 2.42 | 2.29 | -0.03 | -0.09 | -0.05 | 1.396 | 0.852 | 107.98 | 13.8 |
| 12.6 | 1.03 | 1.07 | 1.54 | 0.00 | 0.04 | 0.16 | 2.48 | 2.56 | 2.39 | -0.01 | -0.13 | -0.10 | 1.409 | 0.880 | 112.39 | 14.5 |
| 12.7 | 0.99 | 0.90 | 1.47 | 0.00 | 0.12 | 0.22 | 2.59 | 2.55 | 2.40 | -0.04 | -0.03 | -0.08 | 1.392 | 0.904 | 116.30 | 15.1 |
| 12.8 | 0.84 | 0.86 | 1.43 | 0.04 | 0.06 | 0.23 | 2.60 | 2.44 | 2.45 | -0.04 | 0.07 | -0.01 | 1.369 | 0.910 | 118.11 | 15.2 |
| 12.9 | 0.76 | 0.89 | 1.29 | 0.06 | -0.02 | 0.17 | 2.46 | 2.37 | 2.45 | -0.01 | 0.07 | 0.03 | 1.341 | 0.904 | 118.23 | 15.0 |
| 13.0 | 0.84 | 0.93 | 1.25 | 0.06 | -0.06 | 0.15 | 2.37 | 2.35 | 2.32 | 0.01 | 0.02 | 0.01 | 1.335 | 0.880 | 115.95 | 14.4 |
| 13.1 | 0.86 | 0.96 | 1.28 | 0.06 | -0.05 | 0.15 | 2.42 | 2.37 | 2.31 | 0.05 | -0.01 | 0.01 | 1.345 | 0.880 | 116.80 | 14.4 |
| 13.2 | 0.81 | 0.96 | 1.23 | 0.03 | -0.03 | 0.14 | 2.42 | 2.38 | 2.26 | 0.06 | -0.04 | 0.00 | 1.334 | 0.883 | 118.12 | 14.4 |
| 13.5 | 0.67 | 0.77 | 1.39 | -0.05 | -0.05 | 0.23 | 2.27 | 2.57 | 2.27 | 0.04 | 0.03 | 0.02 | 1.322 | 0.898 | 122.82 | 15.0 |
| 14.0 | 0.60 | 0.53 | 0.98 | -0.01 | -0.03 | 0.08 | 2.33 | 2.22 | 2.50 | 0.01 | -0.05 | 0.15 | 1.256 | 0.934 | 132.60 | 15.9 |
| 14.5 | 0.49 | 0.60 | 0.89 | -0.01 | 0.04 | 0.03 | 2.07 | 2.03 | 2.37 | -0.03 | 0.03 | 0.12 | 1.207 | 0.893 | 131.24 | 14.9 |
| 15.0 | 0.54 | 0.64 | 0.88 | 0.03 | -0.08 | 0.04 | 1.79 | 1.89 | 2.14 | -0.03 | 0.04 | 0.11 | 1.171 | 0.828 | 125.84 | 13.3 |
| 15.5 | 0.87 | 0.72 | 0.59 | 0.01 | -0.07 | -0.13 | 1.75 | 1.77 | 2.08 | -0.01 | -0.10 | 0.12 | 1.168 | 0.799 | 125.50 | 12.5 |
| 16.0 | 0.77 | 0.77 | 0.52 | 0.02 | -0.07 | -0.08 | 1.92 | 1.98 | 1.96 | 0.04 | -0.04 | -0.02 | 1.175 | 0.832 | 134.89 | 13.4 |
| 16.5 | 0.59 | 0.60 | 0.57 | -0.04 | -0.04 | -0.05 | 2.13 | 2.04 | 1.89 | 0.02 | -0.10 | -0.03 | 1.161 | 0.872 | 145.82 | 14.5 |
| 17.0 | 0.28 | 0.40 | 0.36 | -0.03 | 0.07 | 0.00 | 1.92 | 1.84 | 1.89 | 0.01 | -0.07 | -0.02 | 1.064 | 0.886 | 152.59 | 15.6 |
| 17.5 | 0.25 | 0.27 | 0.36 | -0.04 | 0.02 | 0.00 | 1.89 | 1.95 | 1.80 | 0.02 | 0.01 | -0.07 | 1.047 | 0.897 | 159.16 | 16.2 |
| 18.0 | 0.11 | 0.06 | 0.21 | -0.04 | 0.00 | 0.06 | 1.77 | 1.77 | 1.70 | -0.04 | -0.01 | -0.07 | 0.970 | 0.902 | 164.58 | 17.4 |
| 18.5 | -0.03 | 0.02 | 0.13 | -0.03 | 0.00 | 0.00 | 1.56 | 1.49 | 1.54 | -0.08 | -0.08 | -0.05 | 0.887 | 0.863 | 161.87 | 17.6 |
| 19.0 | -0.08 | 0.01 | 0.12 | 0.03 | 0.04 | 0.02 | 1.34 | 1.36 | 1.40 | -0.02 | -0.07 | -0.09 | 0.833 | 0.822 | 158.28 | 17.5 |
| 19.5 | -0.02 | 0.02 | 0.11 | 0.03 | 0.03 | 0.07 | 1.21 | 1.25 | 1.20 | -0.03 | -0.02 | -0.03 | 0.794 | 0.769 | 152.00 | 16.7 |
| 20.0 | 0.00 | 0.06 | 0.15 | 0.06 | 0.06 | 0.09 | 1.11 | 1.10 | 1.17 | -0.01 | 0.00 | 0.01 | 0.775 | 0.728 | 147.57 | 15.9 |
| 20.5 | 0.03 | 0.06 | 0.15 | 0.01 | 0.04 | 0.07 | 1.02 | 1.00 | 1.12 | 0.03 | 0.01 | 0.02 | 0.753 | 0.697 | 144.81 | 15.5 |
| 21.0 | 0.08 | 0.11 | 0.10 | -0.01 | 0.03 | 0.02 | 0.93 | 0.94 | 1.01 | 0.00 | 0.01 | 0.05 | 0.727 | 0.659 | 140.27 | 14.9 |
| 21.5 | 0.09 | 0.16 | 0.14 | 0.00 | 0.02 | 0.03 | 0.87 | 0.85 | 0.93 | 0.00 | 0.01 | 0.03 | 0.717 | 0.619 | 134.82 | 13.9 |
| 22.0 | 0.15 | 0.17 | 0.17 | 0.01 | 0.03 | 0.01 | 0.78 | 0.84 | 0.84 | 0.01 | 0.02 | 0.04 | 0.708 | 0.578 | 128.97 | 13.0 |
| 22.5 | 0.18 | 0.18 | 0.21 | 0.00 | 0.02 | -0.02 | 0.76 | 0.77 | 0.81 | -0.01 | 0.02 | 0.02 | 0.703 | 0.553 | 126.10 | 12.3 |
| 23.0 | 0.18 | 0.18 | 0.24 | 0.00 | 0.00 | 0.01 | 0.72 | 0.70 | 0.73 | -0.01 | 0.02 | -0.01 | 0.687 | 0.521 | 121.41 | 11.9 |
| 23.5 | 0.19 | 0.22 | 0.27 | 0.00 | 0.02 | 0.04 | 0.65 | 0.67 | 0.73 | 0.00 | 0.01 | 0.00 | 0.687 | 0.497 | 118.46 | 11.3 |
| 24.0 | 0.25 | 0.23 | 0.25 | 0.01 | 0.03 | 0.01 | 0.64 | 0.62 | 0.70 | 0.01 | 0.04 | 0.03 | 0.686 | 0.475 | 115.47 | 10.6 |
| 24.5 | 0.25 | 0.25 | 0.26 | 0.01 | -0.01 | 0.00 | 0.59 | 0.56 | 0.65 | 0.00 | 0.06 | 0.02 | 0.673 | 0.447 | 111.06 | 10.3 |
| 25.0 | 0.26 | 0.28 | 0.24 | 0.00 | -0.03 | 0.00 | 0.54 | 0.53 | 0.63 | 0.00 | 0.02 | 0.01 | 0.664 | 0.426 | 108.02 | 10.0 |

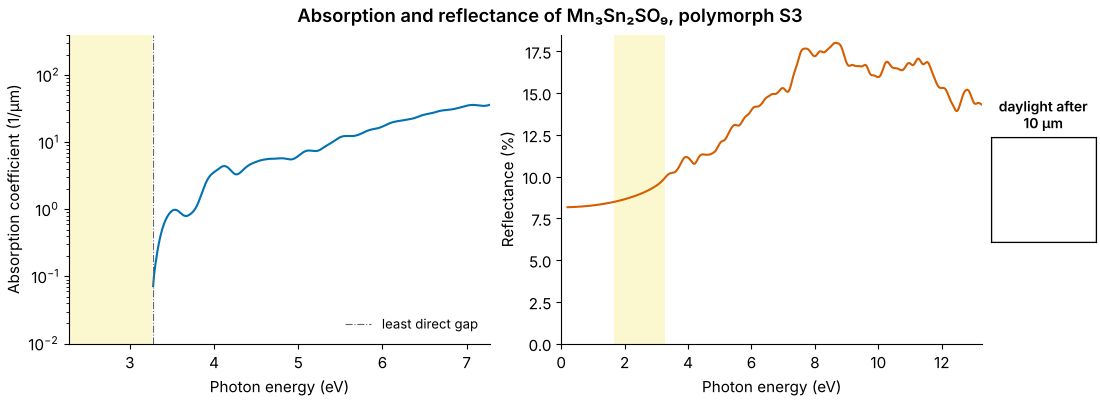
The absorption coefficient of the mean permittivity (left), and the reflectance face on as a mean over polarisations, smoothed by 0.05 eV (middle), moved up by 1.09 eV to HSE06's gap. Yellow marks the visible range. The square is the colour of daylight after 10 µm of the crystal, with no loss to reflection.

Daylight that has passed 10 µm of the crystal has the CIELAB coordinates L* 100, a* 0, b* 0, which is colourless. With no shift it has L* 73, a* 54, b* 123, which is orange. Daylight and the eye are the CIE's standards, D65 and the observer of 1931. Excitons, which are left out, absorb below the gap, and so could colour it.

These are the most prominent peaks of the mean ε₂ between bands below 13 eV, after smoothing by 0.1 eV. The shares are those of the transitions within 0.25 eV of each, by the shells on which they start and end.

| Energy (eV) | ε₂ | Largest shares |
| --- | --- | --- |
| 8.70 | 3.49 | O p → Mn d 33%, Mn d → Mn d 15% and O p → O p 12% |

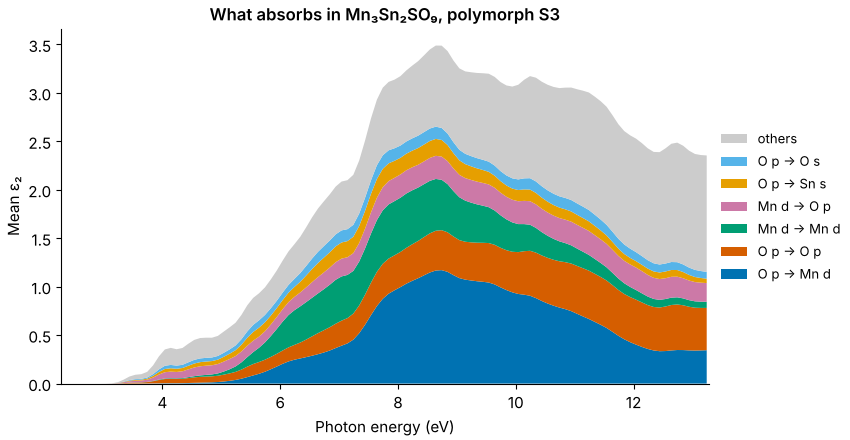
The mean ε₂, moved up by 1.09 eV to HSE06's gap, smoothed by 0.1 eV and split by the shells on which its transitions start and end. The shares are those at the coarser mesh's points, by the states' weights in the atoms' spheres.

#### Energy loss and films

A fast electron loses energy in proportion to −Im(1/ε), which peaks at a plasmon, where ε₁ passes through zero. A peak at which ε₁ stays far from zero comes from transitions between bands, and the main plasmon can lie above the range shown. Local fields, which are left out, move such peaks, and transitions above 30 eV count here only by their static part. The curve is highest near the end of its range, and isn't reliable there, since local fields can damp such a rise strongly and the calculated bands are running out.

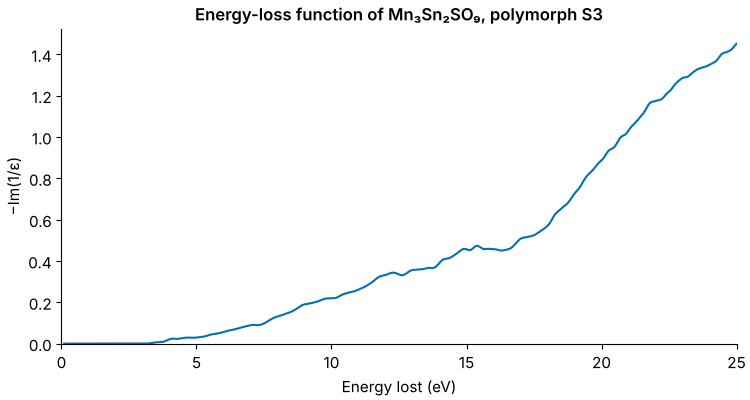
The loss function of the mean permittivity, as fast electrons would see it at small angles, moved up by 1.09 eV to HSE06's gap, smoothed by 0.1 eV.

A free-standing film of thickness d passes the share |(1 − r²) e^(iδ) / (1 − r² e^(2iδ))|² of the light, with r = (√ε − 1)/(√ε + 1) and δ = 2π √ε d/λ. The table gives it in %, for the mean permittivity.

| Wavelength (nm) | 50 nm | 200 nm | 1000 nm |
| --- | --- | --- | --- |
| 193 | 23.4 | 0.6 | 0.0 |
| 248 | 63.0 | 21.6 | 0.2 |
| 355 | 64.5 | 70.8 | 34.2 |
| 405 | 68.4 | 93.2 | 73.0 |
| 486 | 72.6 | 69.9 | 73.9 |
| 589 | 77.7 | 83.0 | 84.0 |
| 656 | 80.5 | 95.1 | 72.0 |
| 1064 | 90.7 | 78.0 | 73.5 |
| 1550 | 95.2 | 72.1 | 77.6 |
| 2500 | 98.1 | 80.6 | 72.7 |

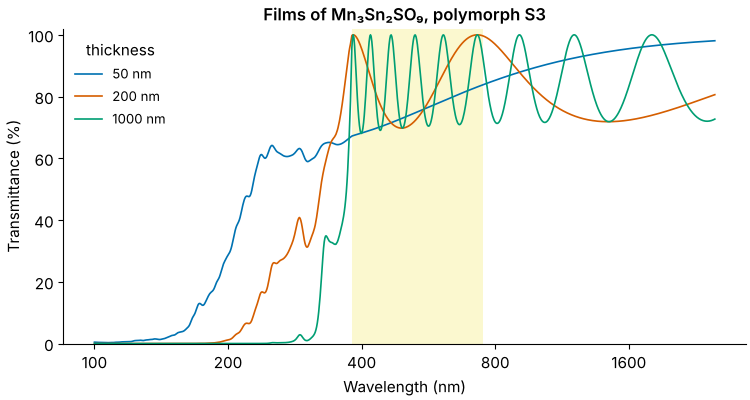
The transmittance of free-standing films of fine grains, with their interference fringes, moved up by 1.09 eV to HSE06's gap. Yellow marks the visible range.

#### Refractive index

Under the gap the principal indices are the roots of the tensor's eigenvalues, and the birefringence is the greatest less the least. The lattice's part, which lowers the index in the infrared, is left out.

| Wavelength (nm) | Least | Middle | Greatest | Mean | Birefringence |
| --- | --- | --- | --- | --- | --- |
| 405 | 1.849 | 1.903 | 1.927 | 1.893 | 0.078 |
| 486 | 1.819 | 1.868 | 1.885 | 1.857 | 0.066 |
| 589 | 1.800 | 1.847 | 1.863 | 1.836 | 0.063 |
| 656 | 1.793 | 1.839 | 1.854 | 1.829 | 0.061 |
| 1064 | 1.776 | 1.820 | 1.834 | 1.810 | 0.059 |
| 1550 | 1.770 | 1.814 | 1.829 | 1.804 | 0.058 |
| 2500 | 1.767 | 1.811 | 1.825 | 1.801 | 0.058 |
| 5000 | 1.766 | 1.810 | 1.824 | 1.800 | 0.058 |

The Abbe number is (n₅₈₉ − 1)/(n₄₈₆ − n₆₅₆) = 0.8364/0.02855 = 29. Infrared phonons and excitons, which are missing, would both lower it.

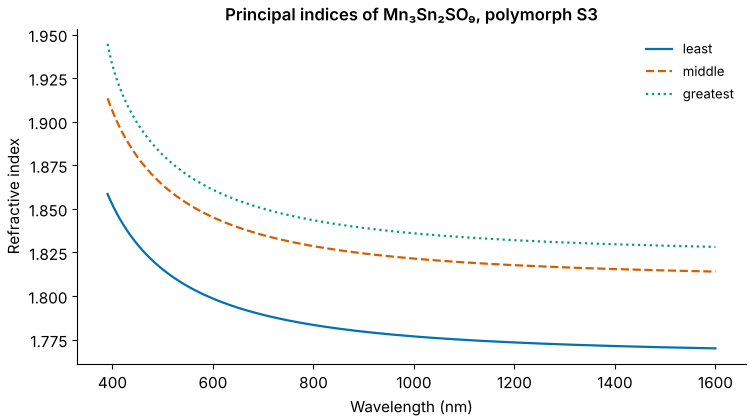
The three principal refractive indices where the crystal doesn't absorb by direct transitions, moved up by 1.09 eV to HSE06's gap. The lattice's part is left out.

Up to 2.46 eV the mean permittivity fits Sellmeier's form n² = 2.2198 + 1.0192 λ²/(λ² − 0.04036), with λ in µm, and misses by 8.6e-05 as a root mean square. From it come the group index, n − λ dn/dλ, and the dispersion of the group velocity, λ³/(2πc²) d²n/dλ². The lattice's part, which turns the dispersion negative in the infrared, is left out.

| Wavelength (nm) | Index | Group index | Dispersion (fs²/mm) |
| --- | --- | --- | --- |
| 589 | 1.837 | 1.919 | 300 |
| 656 | 1.829 | 1.892 | 250 |
| 1064 | 1.810 | 1.832 | 128 |
| 1550 | 1.805 | 1.814 | 83 |
| 2500 | 1.802 | 1.805 | 50 |

#### As a solar absorber

A film of thickness d with a mirror behind it absorbs the share 1 − exp(−2αd) of each energy in the standard spectrum AM1.5G (ASTM G173, 1000 W/m²), which gives its short-circuit current J. Its dark current is taken as the emission of a perfect absorber with its gap of 3.2766 eV, without spin–orbit coupling, at 300 K: J₀ = 2πq (kT)³ (x² + 2x + 2) exp(−x)/(h³c²) = 4.03e-49 mA/cm², with q the electron's charge and x the gap over kT. So a weak edge lowers the current, and isn't allowed to raise the open-circuit voltage, V = kT ln(J/J₀ + 1)/q. The efficiency is the greatest power on the diode's curve, J × V × the fill factor, over the sunlight's. All the sunlight above the gap would give 0.9 mA/cm² and 2.4%, which is Shockley and Queisser's limit. Defects, reflection and transport are left out.

| Thickness (nm) | J (mA/cm²) | Share of the light above the gap (%) | V (V) | Fill factor | Efficiency (%) |
| --- | --- | --- | --- | --- | --- |
| 50 | 0.07 | 8 | 2.811 | 0.948 | 0.2 |
| 100 | 0.13 | 14 | 2.827 | 0.948 | 0.3 |
| 200 | 0.23 | 26 | 2.843 | 0.949 | 0.6 |
| 500 | 0.44 | 50 | 2.859 | 0.949 | 1.2 |
| 1000 | 0.62 | 71 | 2.869 | 0.949 | 1.7 |
| 2000 | 0.76 | 87 | 2.874 | 0.949 | 2.1 |
| 5000 | 0.85 | 96 | 2.876 | 0.949 | 2.3 |

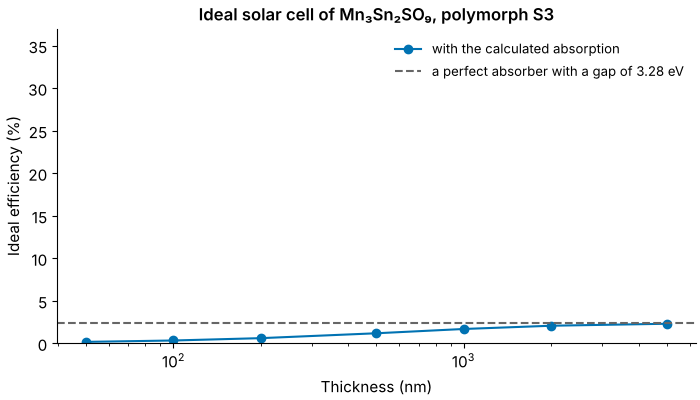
An ideal solar cell's efficiency against the film's thickness, with two passes of the light and a perfect absorber's dark current.

#### Error bars

Each value was found again from the coarser mesh's spectrum, and with the gap raised by its own error bar. Its error bar is the root of the sum of the two changes' squares. That covers the sampling of the Brillouin zone alone. The last column has each value with r²SCAN+rVV10+U's own gap, and so shows how much it hangs on the functional. Neither covers excitons, local fields or the lattice's motion.

|  | Finer mesh | Coarser mesh | Gap raised by its error bar | ± | With no shift |
| --- | --- | --- | --- | --- | --- |
| Mean electronic permittivity after the shift | 3.239 | 3.238 | 3.231 | 0.008 | 3.521 |
| Least principal permittivity | 3.118 | 3.118 | 3.110 | 0.008 | 3.380 |
| Greatest principal permittivity | 3.325 | 3.324 | 3.316 | 0.009 | 3.622 |
| Mean index at 589 nm | 1.8364 | 1.8361 | 1.8335 | 0.0029 | – |
| Birefringence at 589 nm without local fields | 0.0627 | 0.0622 | 0.0623 | 0.0006 | – |
| Abbe number | 29.3 | 29.5 | 29.8 | 0.5 | – |
| Energy at which absorption first reaches 1 per µm (eV) | 3.771 | 3.504 | 3.806 | 0.270 | 2.739 |
| Absorption 0.5 eV above the least direct gap (1/µm) | 1.02 | 0.54 | 1.03 | 0.49 | 0.71 |
| Absorption 1 eV above the least direct gap (1/µm) | 3.33 | 4.59 | 3.36 | 1.26 | 2.43 |
| Ideal solar efficiency of a 500 nm film (%) | 1.19 | 0.98 | 1.07 | 0.24 | 10.32 |
| Ideal solar efficiency of a 2 µm film (%) | 2.08 | 1.59 | 1.88 | 0.52 | 16.20 |
| Solar limit of a perfect absorber with the same gap (%) | 2.40 | 2.40 | 2.19 | 0.21 | 18.89 |
| Reflectance at 589 nm (%) | 8.70 | 8.69 | 8.65 | 0.04 | 10.36 |

The error bar of HSE06's gaps is the 0.0366 eV between its two meshes, and covers the mesh alone.

#### Limits

The shift rests on HSE06. Another hybrid can give another gap, which the error bars don't cover.

Local fields differ between the axes, so they can change the birefringence by far more than its error bar here. A self-consistent response to a field includes them, and this spectrum doesn't.

Gaussians at a few k-points give the absorption just above the edge as separate bumps, and what they spill under the least direct gap is cut from ε₂ but kept in ε₁. So the onset and any thin film's efficiency are rough.

Transitions within an open shell (d–d or f–f), which are weak but can set a crystal's colour, aren't described by independent electrons. Nor are the multiplets and the pull of a hole left in such a shell, so an edge that starts on one is rough.



Further known sources of error: the limited number of empty bands.

## Carrier masses of Mn3Sn2SO9 (S3)

The bands are VASP's, in r²SCAN, with a Hubbard U where the polymorph has one.

The values are those of state S3, which stands for the polymorph.

### The bands

The cell, in Å, is the one relaxed in r²SCAN+rVV10, with 15 atoms. Tensors below are in its Cartesian frame, directions in square brackets are the nearest short multiples of its vectors, within 8°, and k-points are fractions of its reciprocal vectors.

```
    5.3014     0.0011     0.0052
    2.6313     4.6823    -0.0090
    2.5993    -1.2984     8.1978
```

The density was found in r²SCAN+U without spin–orbit coupling, in VASP, with plane waves to 500 eV on a 6×6×3 mesh. rVV10, which serves the forces, is left out. U − J is 1.7 eV on Mn d, as fixed by matching HSE06's moment in this compound. The moments were started opposed, as in the lowest of the calculated orders, and the cell ended with 5.0 μB. That state is kept at every temperature. That parts the two spins' edges by 253 meV for holes and 238 meV for electrons. Once heat disorders the moments both spins would count alike, which can double a band's effective density of states and add up to (k/e) ln 2 to the size of its Seebeck coefficient.

VASP printed these iterations, with the energy, its change and the residuals:

```
       N       E                     dE             d eps       ncg     rms          rms(c)
DAV:   1     0.279855756677E+04    0.27986E+04   -0.52826E+04 33782   0.798E+03
DAV:   2     0.656299502424E+03   -0.21423E+04   -0.20063E+04 37059   0.197E+03
DAV:   3    -0.359022493673E+02   -0.69220E+03   -0.64825E+03 37426   0.786E+02
DAV:   4    -0.204120256565E+03   -0.16822E+03   -0.16014E+03 37065   0.474E+02
DAV:   5    -0.237157619712E+03   -0.33037E+02   -0.31933E+02 38080   0.268E+02
DAV:   6    -0.243907318432E+03   -0.67497E+01   -0.65311E+01 38040   0.129E+02    0.471E+01
DAV:   7    -0.186107675433E+03    0.57800E+02   -0.60227E+01 35800   0.170E+02    0.269E+01
DAV:   8    -0.184817639912E+03    0.12900E+01   -0.19507E+01 38080   0.867E+01    0.203E+01
DAV:   9    -0.184975209795E+03   -0.15757E+00   -0.97103E+00 38080   0.614E+01    0.137E+01
DAV:  10    -0.185359042372E+03   -0.38383E+00   -0.32005E+00 34896   0.348E+01    0.391E+00
DAV:  11    -0.185418381943E+03   -0.59340E-01   -0.47929E-01 38080   0.971E+00    0.219E+00
DAV:  12    -0.185389830376E+03    0.28552E-01   -0.17450E-01 36104   0.861E+00    0.107E+00
DAV:  13    -0.185388805298E+03    0.10251E-02   -0.53394E-02 33952   0.614E+00    0.618E-01
DAV:  14    -0.185389039618E+03   -0.23432E-03   -0.12446E-02 36616   0.210E+00    0.311E-01
DAV:  15    -0.185388566568E+03    0.47305E-03   -0.50134E-03 35448   0.166E+00    0.144E-01
DAV:  16    -0.185388655563E+03   -0.88995E-04   -0.11174E-03 31928   0.563E-01    0.110E-01
DAV:  17    -0.185388692181E+03   -0.36619E-04   -0.18808E-04 19504   0.424E-01    0.480E-02
DAV:  18    -0.185388709974E+03   -0.17793E-04   -0.30606E-04 24456   0.221E-01    0.387E-02
DAV:  19    -0.185388709335E+03    0.63919E-06   -0.37097E-05 16656   0.194E-01    0.217E-02
DAV:  20    -0.185388720478E+03   -0.11143E-04   -0.40833E-05 16672   0.148E-01    0.702E-03
DAV:  21    -0.185388723939E+03   -0.34610E-05   -0.20395E-05 16576   0.126E-01    0.348E-03
DAV:  22    -0.185388724807E+03   -0.86815E-06   -0.11349E-05 16552   0.838E-02
   1 F= -.18538872E+03 E0= -.18538872E+03  d E =-.224937E-11  mag=     5.0000
```

Transport needs the bands' slopes within a few kT of each edge, which a uniform mesh smooths over where a valley is narrow. So the levels were found on a 10×10×6 mesh, and its spacing was then halved, up to three times, wherever a band bends sharply near an edge. That gave 457 distinct k-points, 304 of them on the uniform mesh. 8 valence and 2 conduction levels come within 1.2 eV of the edges, and BoltzTraP2 fitted each by a Fourier series that reaches 91 Å in real space. The density, the levels and the fit took 4840 s on 16 CPUs (Intel Xeon @ 2.80GHz).

These are the levels in eV that VASP returned at the 160 k-points that come nearest to either edge, with the nearest first. V1 is the highest valence level and C1 the lowest conduction level.

| k | V3 | V2 | V1 | C1 | C2 |
| --- | --- | --- | --- | --- | --- |
| (0, 0, 0) | 3.6292 | 3.6368 | 4.0987 | 6.3356 | 6.5739 |
| (0, 0.1, −0.083) | 3.6168 | 3.6846 | 4.0986 | 6.5136 | 6.7067 |
| (0, 0.15, −0.167) | 3.5876 | 3.7211 | 4.0985 | 6.7284 | 6.8765 |
| (0, 0.05, −0.083) | 3.6310 | 3.6376 | 4.0983 | 6.3879 | 6.6132 |
| (0, 0.05, 0) | 3.6276 | 3.6413 | 4.0981 | 6.3785 | 6.6048 |
| (0, 0.1, −0.167) | 3.6150 | 3.6839 | 4.0976 | 6.5366 | 6.7277 |
| (0.05, 0.15, −0.083) | 3.5932 | 3.7208 | 4.0976 | 6.6346 | 6.8092 |
| (0, 0.2, −0.167) | 3.5488 | 3.7442 | 4.0973 | 6.9645 | 7.0651 |
| (0, 0.15, −0.083) | 3.5872 | 3.7254 | 4.0973 | 6.7039 | 6.8519 |
| (0, 0, 0.083) | 3.6258 | 3.6415 | 4.0970 | 6.3415 | 6.5785 |
| (0, 0.15, −0.25) | 3.5879 | 3.7086 | 4.0970 | 6.7603 | 6.9071 |
| (0.05, 0.15, −0.167) | 3.5931 | 3.7205 | 4.0969 | 6.6611 | 6.8350 |
| (0, 0.1, 0) | 3.6176 | 3.6815 | 4.0967 | 6.5017 | 6.6951 |
| (0, 0.2, −0.333) | 3.5536 | 3.7042 | 4.0956 | 7.0308 | 7.1332 |
| (0, 0.05, −0.167) | 3.6254 | 3.6450 | 4.0955 | 6.4077 | 6.6297 |
| (0.05, 0.1, −0.083) | 3.6068 | 3.6875 | 4.0954 | 6.4769 | 6.6884 |
| (0, 0.05, 0.083) | 3.6201 | 3.6501 | 4.0951 | 6.3813 | 6.6063 |
| (0.05, 0.15, 0) | 3.5940 | 3.7123 | 4.0951 | 6.6190 | 6.7918 |
| (0.05, 0.1, 0) | 3.6087 | 3.6764 | 4.0949 | 6.4627 | 6.6739 |
| (0, 0.3, −0.333) | 3.4715 | 3.7086 | 4.0943 | 7.5549 | 7.5850 |
| (0, 0.1, −0.25) | 3.6128 | 3.6789 | 4.0943 | 6.5661 | 6.7533 |
| (0, 0.15, 0) | 3.5874 | 3.7202 | 4.0938 | 6.6916 | 6.8386 |
| (0.05, 0.05, 0) | 3.6173 | 3.6603 | 4.0931 | 6.3793 | 6.6116 |
| (0, 0, 0.167) | 3.6224 | 3.6487 | 4.0928 | 6.3582 | 6.5914 |
| (0, 0.1, 0.083) | 3.6164 | 3.6755 | 4.0925 | 6.5033 | 6.6952 |
| (0.05, 0.1, −0.167) | 3.6077 | 3.6933 | 4.0925 | 6.5013 | 6.7098 |
| (0.1, 0.3, −0.167) | 3.5066 | 3.7567 | 4.0923 | 7.3155 | 7.3863 |
| (0.05, 0.05, −0.083) | 3.6179 | 3.6715 | 4.0917 | 6.3907 | 6.6222 |
| (0.05, 0.1, 0.083) | 3.6133 | 3.6618 | 4.0914 | 6.4612 | 6.6697 |
| (0.05, 0.05, 0.083) | 3.6195 | 3.6489 | 4.0911 | 6.3802 | 6.6100 |
| (0.05, 0, 0) | 3.6126 | 3.6714 | 4.0907 | 6.3790 | 6.6092 |
| (0, 0.05, −0.25) | 3.6231 | 3.6510 | 4.0905 | 6.4344 | 6.6506 |
| (0.05, 0, 0.083) | 3.6151 | 3.6595 | 4.0903 | 6.3831 | 6.6113 |
| (0, 0.05, 0.167) | 3.6135 | 3.6571 | 4.0901 | 6.3963 | 6.6174 |
| (0.05, 0.15, 0.083) | 3.5959 | 3.6954 | 4.0901 | 6.6172 | 6.7864 |
| (0.05, −0.05, 0.083) | 3.6081 | 3.6770 | 4.0895 | 6.4685 | 6.6728 |
| (0, 0.1, −0.333) | 3.6093 | 3.6703 | 4.0894 | 6.5952 | 6.7767 |
| (0, 0.2, 0) | 3.5457 | 3.7426 | 4.0893 | 6.9308 | 7.0262 |
| (0, 0.15, 0.083) | 3.5882 | 3.7057 | 4.0889 | 6.6941 | 6.8393 |
| (0.05, −0.1, 0.083) | 3.5988 | 3.7081 | 4.0884 | 6.6256 | 6.7896 |
| (0, 0.3, −0.167) | 3.4606 | 3.7518 | 4.0883 | 7.4990 | 7.5144 |
| (0.05, −0.05, 0) | 3.6032 | 3.6878 | 4.0882 | 6.4617 | 6.6675 |
| (0.05, −0.1, 0.167) | 3.6010 | 3.6986 | 4.0879 | 6.6468 | 6.8083 |
| (0, 0.3, 0.5) | 3.4776 | 3.6570 | 4.0875 | 7.6063 | 7.6330 |
| (0.05, 0, −0.083) | 3.6107 | 3.6818 | 4.0875 | 6.3874 | 6.6166 |
| (0, 0.1, 0.167) | 3.6121 | 3.6677 | 4.0872 | 6.5185 | 6.7070 |
| (0.1, 0.4, −0.333) | 3.4893 | 3.6959 | 4.0871 | 7.8488 | 7.8876 |
| (0.05, −0.05, 0.167) | 3.6125 | 3.6641 | 4.0871 | 6.4876 | 6.6879 |
| (0.1, 0.2, 0) | 3.5631 | 3.7381 | 4.0870 | 6.7994 | 6.9473 |
| (0, 0, 0.25) | 3.6215 | 3.6543 | 4.0870 | 6.3829 | 6.6096 |
| (0.05, 0.05, −0.167) | 3.6196 | 3.6797 | 4.0869 | 6.4124 | 6.6396 |
| (0.05, 0.1, −0.25) | 3.6091 | 3.6921 | 4.0869 | 6.5309 | 6.7332 |
| (0, 0.4, −0.333) | 3.4757 | 3.6839 | 4.0868 | 8.0052 | 8.0202 |
| (0, 0.4, 0.5) | 3.4917 | 3.6417 | 4.0867 | 8.0523 | 8.0713 |
| (0.1, 0.2, −0.167) | 3.5663 | 3.7434 | 4.0861 | 6.8470 | 6.9981 |
| (0.05, 0, 0.167) | 3.6175 | 3.6484 | 4.0861 | 6.3989 | 6.6223 |
| (0, 0.2, 0.5) | 3.5560 | 3.6551 | 4.0860 | 7.0649 | 7.1609 |
| (0, 0.5, 0.5) | 3.5523 | 3.6192 | 4.0860 | 8.1947 | 8.3181 |
| (0.05, −0.1, 0) | 3.5959 | 3.7117 | 4.0857 | 6.6178 | 6.7824 |
| (0.05, 0.05, 0.167) | 3.6238 | 3.6386 | 4.0855 | 6.3934 | 6.6180 |
| (0.05, 0.1, 0.167) | 3.6190 | 3.6451 | 4.0852 | 6.4732 | 6.6765 |
| (0.1, 0.4, −0.167) | 3.4776 | 3.7431 | 4.0851 | 7.8212 | 7.8267 |
| (0, 0.05, −0.333) | 3.6212 | 3.6542 | 4.0849 | 6.4617 | 6.6705 |
| (0.1, 0.3, −0.333) | 3.5139 | 3.7096 | 4.0848 | 7.3738 | 7.4528 |
| (0.05, −0.1, 0.25) | 3.6026 | 3.6847 | 4.0846 | 6.6771 | 6.8349 |
| (0.1, 0.15, 0) | 3.5786 | 3.7147 | 4.0846 | 6.6204 | 6.8089 |
| (0, 0.05, 0.25) | 3.6087 | 3.6610 | 4.0844 | 6.4209 | 6.6357 |
| (0, 0.15, 0.167) | 3.5888 | 3.6846 | 4.0840 | 6.7115 | 6.8539 |
| (0.05, −0.05, −0.083) | 3.5983 | 3.6946 | 4.0839 | 6.4685 | 6.6731 |
| (0.1, 0.15, −0.083) | 3.5809 | 3.7246 | 4.0838 | 6.6392 | 6.8283 |
| (0.05, 0.15, 0.167) | 3.5988 | 3.6721 | 4.0836 | 6.6299 | 6.7943 |
| (0, 0.1, 0.25) | 3.6047 | 3.6607 | 4.0825 | 6.5449 | 6.7281 |
| (0.05, 0, −0.167) | 3.6097 | 3.6882 | 4.0818 | 6.4072 | 6.6316 |
| (0.05, −0.05, 0.25) | 3.6154 | 3.6515 | 4.0818 | 6.5152 | 6.7096 |
| (0.1, 0.3, 0) | 3.4952 | 3.7619 | 4.0816 | 7.2831 | 7.3359 |
| (0, 0, 0.333) | 3.6226 | 3.6569 | 4.0813 | 6.4101 | 6.6286 |
| (0.05, −0.1, −0.083) | 3.5920 | 3.7084 | 4.0810 | 6.6250 | 6.7884 |
| (0.1, 0.15, 0.083) | 3.5785 | 3.6977 | 4.0807 | 6.6154 | 6.7995 |
| (0, 0.1, 0.5) | 3.5964 | 3.6560 | 4.0805 | 6.6190 | 6.7912 |
| (0, 0.15, 0.25) | 3.5880 | 3.6625 | 4.0805 | 6.7407 | 6.8796 |
| (0, 0.05, −0.417) | 3.6171 | 3.6561 | 4.0802 | 6.4815 | 6.6835 |
| (0.05, 0.05, −0.25) | 3.6215 | 3.6821 | 4.0802 | 6.4403 | 6.6596 |
| (0.1, 0.5, −0.333) | 3.5148 | 3.6669 | 4.0801 | 8.1709 | 8.2361 |
| (0, 0.2, 0.167) | 3.5495 | 3.6947 | 4.0800 | 6.9572 | 7.0481 |
| (0.1, 0.1, 0) | 3.6006 | 3.6935 | 4.0798 | 6.5046 | 6.7198 |
| (0, 0.05, 0.333) | 3.6064 | 3.6618 | 4.0797 | 6.4498 | 6.6569 |
| (0, 0.1, 0.333) | 3.5967 | 3.6562 | 4.0794 | 6.5766 | 6.7538 |
| (0.05, 0, 0.25) | 3.6196 | 3.6401 | 4.0793 | 6.4239 | 6.6400 |
| (0, 0.15, 0.333) | 3.5850 | 3.6478 | 4.0791 | 6.7749 | 6.9105 |
| (0, 0.5, 0.333) | 3.5402 | 3.6369 | 4.0788 | 8.2035 | 8.3036 |
| (0, 0.1, 0.417) | 3.5932 | 3.6545 | 4.0787 | 6.6044 | 6.7772 |
| (0, 0.2, 0.333) | 3.5563 | 3.6447 | 4.0783 | 7.0243 | 7.1140 |
| (0.1, 0.15, −0.167) | 3.5839 | 3.7263 | 4.0783 | 6.6684 | 6.8535 |
| (0.05, 0.05, 0.25) | 3.6276 | 3.6320 | 4.0782 | 6.4168 | 6.6338 |
| (0.05, −0.05, −0.167) | 3.5937 | 3.6959 | 4.0781 | 6.4881 | 6.6884 |
| (0.05, 0.1, 0.25) | 3.6227 | 3.6310 | 4.0780 | 6.4970 | 6.6931 |
| (0.1, 0.1, 0.083) | 3.5982 | 3.6794 | 4.0777 | 6.5005 | 6.7126 |
| (0.05, 0.15, 0.25) | 3.6025 | 3.6472 | 4.0776 | 6.6554 | 6.8142 |
| (0, 0, 0.417) | 3.6243 | 3.6571 | 4.0774 | 6.4317 | 6.6432 |
| (0, 0.05, 0.5) | 3.6116 | 3.6581 | 4.0774 | 6.4865 | 6.6853 |
| (0, 0.05, 0.417) | 3.6075 | 3.6605 | 4.0772 | 6.4745 | 6.6754 |
| (0.1, 0.1, −0.083) | 3.6046 | 3.7043 | 4.0767 | 6.5222 | 6.7357 |
| (0, 0.3, 0) | 3.4509 | 3.7473 | 4.0761 | 7.4886 | 7.4889 |
| (0, 0, 0.5) | 3.6251 | 3.6568 | 4.0760 | 6.4400 | 6.6486 |
| (0, 0.3, 0.333) | 3.4757 | 3.6421 | 4.0759 | 7.5955 | 7.5983 |
| (0.05, −0.1, −0.167) | 3.5869 | 3.6990 | 4.0756 | 6.6463 | 6.8062 |
| (0, 0.4, 0.333) | 3.4960 | 3.6295 | 4.0753 | 8.0655 | 8.0947 |
| (0.05, −0.05, 0.333) | 3.6125 | 3.6446 | 4.0750 | 6.5455 | 6.7325 |
| (0.05, 0, −0.25) | 3.6097 | 3.6884 | 4.0748 | 6.4347 | 6.6510 |
| (0.1, 0.05, 0) | 3.6119 | 3.6932 | 4.0743 | 6.4644 | 6.6863 |
| (0, 0.4, −0.167) | 3.4590 | 3.7201 | 4.0742 | 7.9750 | 7.9914 |
| (0.1, 0.05, 0.083) | 3.6110 | 3.6804 | 4.0741 | 6.4624 | 6.6824 |
| (0.05, 0.15, 0.333) | 3.6016 | 3.6327 | 4.0736 | 6.6880 | 6.8416 |
| (0.1, 0.2, 0.167) | 3.5634 | 3.6923 | 4.0732 | 6.8069 | 6.9417 |
| (0.05, 0.05, −0.333) | 3.6229 | 3.6773 | 4.0731 | 6.4674 | 6.6771 |
| (0.1, 0.15, 0.167) | 3.5812 | 3.6756 | 4.0731 | 6.6256 | 6.8023 |
| (0.05, 0.15, 0.417) | 3.5936 | 3.6382 | 4.0727 | 6.7190 | 6.8699 |
| (0.05, 0.1, 0.333) | 3.6132 | 3.6348 | 4.0721 | 6.5274 | 6.7159 |
| (0.1, 0.5, −0.167) | 3.4910 | 3.7035 | 4.0719 | 8.2003 | 8.2049 |
| (0.05, −0.05, −0.25) | 3.5897 | 3.6911 | 4.0719 | 6.5170 | 6.7099 |
| (0.05, 0, 0.333) | 3.6217 | 3.6373 | 4.0717 | 6.4526 | 6.6600 |
| (0.1, 0, 0.083) | 3.5919 | 3.6961 | 4.0715 | 6.5049 | 6.7105 |
| (0.1, 0.4, 0.5) | 3.5140 | 3.6502 | 4.0710 | 7.8842 | 7.9212 |
| (0.1, 0.1, 0.167) | 3.5993 | 3.6636 | 4.0709 | 6.5109 | 6.7159 |
| (0.1, −0.4, −0.333) | 3.5433 | 3.6348 | 4.0709 | 8.2331 | 8.2451 |
| (0.05, 0.05, 0.333) | 3.6246 | 3.6361 | 4.0708 | 6.4456 | 6.6537 |
| (0.05, −0.1, −0.25) | 3.5812 | 3.6856 | 4.0708 | 6.6778 | 6.8320 |
| (0, 0.3, 0.167) | 3.4570 | 3.6918 | 4.0707 | 7.5261 | 7.5341 |
| (0.1, −0.1, 0.167) | 3.5745 | 3.7192 | 4.0705 | 6.8176 | 6.9438 |
| (0.1, −0.05, 0.083) | 3.5792 | 3.7130 | 4.0705 | 6.6222 | 6.7948 |
| (0.1, 0.5, 0.5) | 3.5375 | 3.6340 | 4.0703 | 8.1709 | 8.2728 |
| (0.1, 0, 0) | 3.5909 | 3.7089 | 4.0699 | 6.5047 | 6.7114 |
| (0.1, 0.2, −0.333) | 3.5669 | 3.7093 | 4.0699 | 6.9103 | 7.0496 |
| (0.1, −0.2, 0.167) | 3.5085 | 3.7488 | 4.0697 | 7.2890 | 7.3249 |
| (0.1, 0.05, −0.083) | 3.6130 | 3.7032 | 4.0692 | 6.4800 | 6.6989 |
| (0.1, 0.15, −0.25) | 3.5859 | 3.7190 | 4.0691 | 6.7016 | 6.8786 |
| (0.1, −0.05, 0.167) | 3.5832 | 3.6970 | 4.0691 | 6.6383 | 6.8073 |
| (0.1, 0.1, −0.167) | 3.6080 | 3.7093 | 4.0689 | 6.5500 | 6.7569 |
| (0.05, 0.1, 0.417) | 3.6067 | 3.6439 | 4.0689 | 6.5564 | 6.7391 |
| (0.1, 0.05, 0.167) | 3.6108 | 3.6672 | 4.0685 | 6.4744 | 6.6881 |
| (0.1, −0.4, 0.5) | 3.5424 | 3.6422 | 4.0684 | 8.1768 | 8.2290 |
| (0.05, 0, −0.333) | 3.6108 | 3.6820 | 4.0683 | 6.4632 | 6.6699 |
| (0.1, 0, 0.167) | 3.5926 | 3.6811 | 4.0680 | 6.5192 | 6.7197 |
| (0.05, −0.1, −0.333) | 3.5771 | 3.6719 | 4.0677 | 6.7117 | 6.8598 |
| (0.1, −0.05, 0) | 3.5751 | 3.7235 | 4.0675 | 6.6209 | 6.7939 |
| (0.05, 0.05, −0.417) | 3.6235 | 3.6669 | 4.0673 | 6.4853 | 6.6866 |
| (0.1, −0.2, 0.333) | 3.5169 | 3.7158 | 4.0671 | 7.3493 | 7.3868 |
| (0.1, 0.3, 0.5) | 3.5170 | 3.6538 | 4.0670 | 7.4000 | 7.4634 |
| (0.05, −0.05, −0.333) | 3.5870 | 3.6815 | 4.0669 | 6.5481 | 6.7326 |
| (0.1, 0.4, 0) | 3.4907 | 3.7531 | 4.0664 | 7.7985 | 7.8252 |
| (0.1, −0.1, 0) | 3.5669 | 3.7358 | 4.0664 | 6.8009 | 6.9286 |
| (0.05, 0.05, 0.417) | 3.6235 | 3.6437 | 4.0659 | 6.4721 | 6.6727 |
| (0.05, 0, 0.417) | 3.6204 | 3.6441 | 4.0656 | 6.4772 | 6.6769 |
| (0.1, 0.3, 0.167) | 3.5030 | 3.7125 | 4.0654 | 7.3032 | 7.3427 |
| (0.1, −0.3, 0.5) | 3.4883 | 3.6731 | 4.0654 | 7.8826 | 7.8978 |
| (0.1, −0.3, 0.333) | 3.5019 | 3.7103 | 4.0652 | 7.8186 | 7.8269 |
| (0.1, −0.2, 0) | 3.5059 | 3.7427 | 4.0648 | 7.2879 | 7.3186 |
| (0.05, 0.05, 0.5) | 3.6236 | 3.6545 | 4.0646 | 6.4871 | 6.6850 |
| (0.15, 0.15, 0) | 3.5709 | 3.7151 | 4.0643 | 6.6960 | 6.8865 |
| (0, 0.5, 0.167) | 3.5148 | 3.6708 | 4.0641 | 8.2364 | 8.2745 |

BoltzTraP2 returned 4.1002 eV for the valence band's top and 6.3356 eV for the conduction band's bottom. Their difference is a gap of 2.235 eV, against 1.602 eV in the run that relaxed the cell, which had rVV10 and other settings, and no Hubbard term. The gap is left as it is, with no hybrid's correction.

A series can swing between its points, so 32 further k-points beside the edges were calculated and kept out of the fit:

| k | V1 calculated | V1 fitted | C1 calculated | C1 fitted |
| --- | --- | --- | --- | --- |
| (0.003, −0.004, −0.007) | 4.0986 | 4.0986 | 6.3363 | 6.3363 |
| (−0.016, −0.021, 0.019) | 4.0981 | 4.0981 | 6.3426 | 6.3426 |
| (−0.01, 0.009, −0.047) | 4.0980 | 4.0980 | 6.3425 | 6.3425 |
| (−0.041, −0.006, 0.038) | 4.0927 | 4.0927 | 6.3636 | 6.3636 |
| (0.003, −0.004, 0.159) | 4.0935 | 4.0935 | 6.3574 | 6.3574 |
| (−0.016, −0.021, 0.185) | 4.0916 | 4.0916 | 6.3735 | 6.3735 |
| (−0.01, 0.009, 0.119) | 4.0944 | 4.0943 | 6.3519 | 6.3519 |
| (−0.041, −0.006, 0.205) | 4.0828 | 4.0827 | 6.4001 | 6.4001 |
| (0.003, −0.004, 0.326) | 4.0820 | 4.0820 | 6.4089 | 6.4089 |
| (−0.016, −0.021, 0.352) | 4.0802 | 4.0801 | 6.4262 | 6.4262 |
| (−0.01, 0.009, 0.286) | 4.0831 | 4.0831 | 6.3995 | 6.3995 |
| (−0.041, −0.006, 0.371) | 4.0706 | 4.0705 | 6.4540 | 6.4540 |
| (0.003, −0.004, 0.493) | 4.0760 | 4.0760 | 6.4406 | 6.4407 |
| (−0.016, −0.021, −0.481) | 4.0749 | 4.0749 | 6.4456 | 6.4456 |
| (−0.01, 0.009, 0.453) | 4.0758 | 4.0758 | 6.4425 | 6.4425 |
| (−0.041, −0.006, −0.462) | 4.0676 | 4.0676 | 6.4660 | 6.4660 |
| (0.003, 0.096, −0.007) | 4.0974 | 4.0974 | 6.4849 | 6.4848 |
| (−0.016, 0.079, 0.019) | 4.0947 | 4.0947 | 6.4648 | 6.4648 |
| (−0.01, 0.109, −0.047) | 4.0966 | 4.0966 | 6.5557 | 6.5556 |
| (−0.041, 0.094, 0.038) | 4.0869 | 4.0869 | 6.5720 | 6.5720 |
| (0.003, 0.096, −0.174) | 4.0975 | 4.0974 | 6.5214 | 6.5214 |
| (−0.016, 0.079, −0.148) | 4.0960 | 4.0959 | 6.4914 | 6.4914 |
| (−0.01, 0.109, −0.214) | 4.0956 | 4.0955 | 6.6020 | 6.6020 |
| (−0.041, 0.094, −0.129) | 4.0912 | 4.0911 | 6.5903 | 6.5903 |
| (0.003, 0.196, −0.341) | 4.0954 | 4.0954 | 7.0054 | 7.0054 |
| (−0.016, 0.179, −0.315) | 4.0935 | 4.0935 | 6.9588 | 6.9588 |
| (−0.01, 0.209, −0.38) | 4.0925 | 4.0924 | 7.1205 | 7.1203 |
| (−0.041, 0.194, −0.295) | 4.0883 | 4.0883 | 7.0997 | 7.0997 |
| (0.003, 0.196, −0.174) | 4.0981 | 4.0981 | 6.9393 | 6.9393 |
| (−0.016, 0.179, −0.148) | 4.0950 | 4.0950 | 6.8933 | 6.8933 |
| (−0.01, 0.209, −0.214) | 4.0960 | 4.0960 | 7.0541 | 7.0540 |
| (−0.041, 0.194, −0.129) | 4.0876 | 4.0876 | 7.0380 | 7.0380 |

Over all the bands, weighted by how near each level is to its edge, the root mean square miss is 0.1 meV. The series overshoots the calculated edges by 2 meV at most.

### Valleys and band edges

A valley is a minimum of a band's distance from the gap. Minima with a barrier of under 15 meV between them count as one valley, which is placed at a point of symmetry if it holds one, and its depth is that of its lowest point. These lie within 0.3 eV of their edge. Copies are those that symmetry makes, less any that are joined in that way, and more copies or bands hold more carriers at the same energy. Each band here holds one electron to a cell, since the two spins are counted apart.

| Carriers | k | Depth (eV) | Copies | Bands |
| --- | --- | --- | --- | --- |
| holes | (0, 0, 0) | 0.000 | 1 | 1 |
| holes | (0.5, 0.5, 0.5) | 0.254 | 1 | 1 |
| holes | (0.5, 0.5, 0) | 0.269 | 1 | 1 |
| electrons | (0, 0, 0) | 0.000 | 1 | 1 |
| electrons | (0, 0, 0) | 0.238 | 1 | 1 |

The highest valence band is 0.24 eV wide among the calculated points, and the lowest conduction band 2.08 eV.

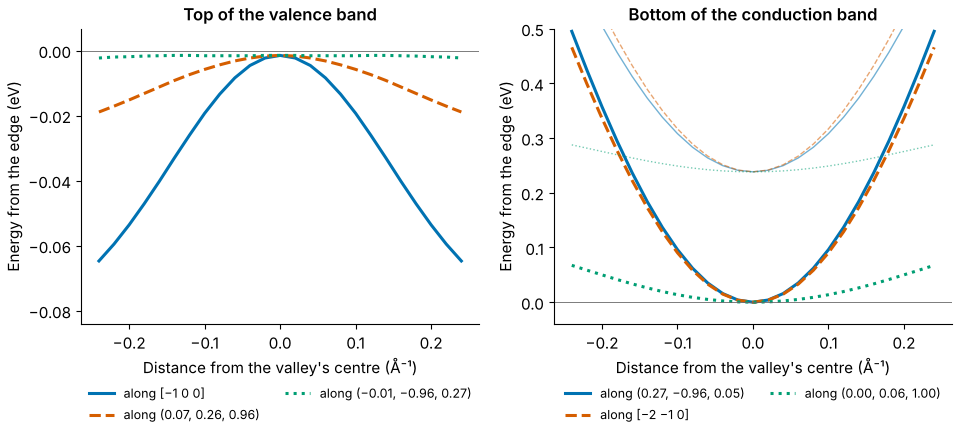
The interpolated bands of Mn3Sn2SO9 (S3) near each edge, in r²SCAN+U, along the three principal axes of that side's conductivity. Thick lines are the band at the edge, and thin ones any of the next three that come into view. The two panels have their own scales.

The band at the holes' edge, in eV from that edge, through k = (0, 0, 0):

| Distance (Å⁻¹) | Along [−1 0 0] | Along (0.07, 0.26, 0.96) | Along (−0.01, −0.96, 0.27) |
| --- | --- | --- | --- |
| −0.24 | −0.0647 | −0.0189 | −0.0023 |
| −0.22 | −0.0595 | −0.0171 | −0.0020 |
| −0.20 | −0.0536 | −0.0152 | −0.0019 |
| −0.18 | −0.0471 | −0.0132 | −0.0017 |
| −0.16 | −0.0402 | −0.0112 | −0.0016 |
| −0.14 | −0.0330 | −0.0092 | −0.0015 |
| −0.12 | −0.0260 | −0.0074 | −0.0015 |
| −0.10 | −0.0193 | −0.0058 | −0.0016 |
| −0.08 | −0.0134 | −0.0044 | −0.0016 |
| −0.06 | −0.0084 | −0.0032 | −0.0016 |
| −0.04 | −0.0046 | −0.0023 | −0.0016 |
| −0.02 | −0.0023 | −0.0017 | −0.0015 |
| 0.00 | −0.0015 | −0.0015 | −0.0015 |
| 0.02 | −0.0023 | −0.0017 | −0.0015 |
| 0.04 | −0.0046 | −0.0023 | −0.0016 |
| 0.06 | −0.0084 | −0.0032 | −0.0016 |
| 0.08 | −0.0134 | −0.0044 | −0.0016 |
| 0.10 | −0.0193 | −0.0058 | −0.0016 |
| 0.12 | −0.0260 | −0.0074 | −0.0015 |
| 0.14 | −0.0330 | −0.0092 | −0.0015 |
| 0.16 | −0.0402 | −0.0112 | −0.0016 |
| 0.18 | −0.0471 | −0.0132 | −0.0017 |
| 0.20 | −0.0536 | −0.0152 | −0.0019 |
| 0.22 | −0.0595 | −0.0171 | −0.0020 |
| 0.24 | −0.0647 | −0.0189 | −0.0023 |

Its rise is its mean move away from the gap at ±0.04 Å⁻¹, and a parabola has m/mₑ = 3.81 eV Å² × k² over that rise. These masses are the fitted series' at this one point, and the next section's average over all the warm carriers.

| Along | Rise (meV) | Mass (mₑ) |
| --- | --- | --- |
| [−1 0 0] | 3.10 | 2.0 |
| (0.07, 0.26, 0.96) | 0.80 | 7.6 |
| (−0.01, −0.96, 0.27) | 0.10 | flat |

The band at the electrons' edge, in eV from that edge, through k = (0, 0, 0):

| Distance (Å⁻¹) | Along (0.27, −0.96, 0.05) | Along [−2 −1 0] | Along (0.00, 0.06, 1.00) |
| --- | --- | --- | --- |
| −0.24 | 0.4951 | 0.4658 | 0.0674 |
| −0.22 | 0.4244 | 0.3992 | 0.0586 |
| −0.20 | 0.3574 | 0.3362 | 0.0500 |
| −0.18 | 0.2946 | 0.2771 | 0.0415 |
| −0.16 | 0.2366 | 0.2225 | 0.0335 |
| −0.14 | 0.1838 | 0.1729 | 0.0262 |
| −0.12 | 0.1368 | 0.1287 | 0.0195 |
| −0.10 | 0.0961 | 0.0904 | 0.0137 |
| −0.08 | 0.0621 | 0.0584 | 0.0089 |
| −0.06 | 0.0352 | 0.0331 | 0.0051 |
| −0.04 | 0.0158 | 0.0148 | 0.0023 |
| −0.02 | 0.0040 | 0.0037 | 0.0006 |
| 0.00 | 0.0000 | 0.0000 | 0.0000 |
| 0.02 | 0.0040 | 0.0037 | 0.0006 |
| 0.04 | 0.0158 | 0.0148 | 0.0023 |
| 0.06 | 0.0352 | 0.0331 | 0.0051 |
| 0.08 | 0.0621 | 0.0584 | 0.0089 |
| 0.10 | 0.0961 | 0.0904 | 0.0137 |
| 0.12 | 0.1368 | 0.1287 | 0.0195 |
| 0.14 | 0.1838 | 0.1729 | 0.0262 |
| 0.16 | 0.2366 | 0.2225 | 0.0335 |
| 0.18 | 0.2946 | 0.2771 | 0.0415 |
| 0.20 | 0.3574 | 0.3362 | 0.0500 |
| 0.22 | 0.4244 | 0.3992 | 0.0586 |
| 0.24 | 0.4951 | 0.4658 | 0.0674 |

Its rises and masses are found in the same way.

| Along | Rise (meV) | Mass (mₑ) |
| --- | --- | --- |
| (0.27, −0.96, 0.05) | 15.80 | 0.39 |
| [−2 −1 0] | 14.80 | 0.41 |
| (0.00, 0.06, 1.00) | 2.30 | 2.7 |

### Effective masses

The mass that counts for conduction averages over every valley and band that the carriers occupy. With one time τ between collisions, σ = ne²τ/m, so the calculated σ/τ and n give the tensor 1/m without any knowledge of τ.

For holes at 300 K, BoltzTraP2 returned these densities and conductivities, with σ/τ in 10¹⁶ S/(m s):

| Fermi level into the band (eV) | Holes per cm³ | xx | xy | xz | yy | yz | zz |
| --- | --- | --- | --- | --- | --- | --- | --- |
| −0.280 | 1.25×10¹⁶ | 0.0095 | −0.0003 | −0.0005 | 0.0006 | 0.0003 | 0.0016 |
| −0.260 | 2.70×10¹⁶ | 0.0206 | −0.0006 | −0.0011 | 0.0013 | 0.0007 | 0.0036 |
| −0.240 | 5.85×10¹⁶ | 0.0446 | −0.0012 | −0.0023 | 0.0029 | 0.0015 | 0.0077 |
| −0.220 | 1.27×10¹⁷ | 0.0967 | −0.0027 | −0.0050 | 0.0062 | 0.0032 | 0.0167 |
| −0.200 | 2.75×10¹⁷ | 0.2095 | −0.0058 | −0.0109 | 0.0134 | 0.0070 | 0.0363 |
| −0.180 | 5.96×10¹⁷ | 0.4540 | −0.0125 | −0.0237 | 0.0290 | 0.0152 | 0.0786 |
| −0.160 | 1.29×10¹⁸ | 0.9834 | −0.0271 | −0.0513 | 0.0629 | 0.0329 | 0.1703 |
| −0.140 | 2.80×10¹⁸ | 2.1290 | −0.0586 | −0.1111 | 0.1361 | 0.0712 | 0.3686 |
| −0.120 | 6.05×10¹⁸ | 4.6023 | −0.1263 | −0.2402 | 0.2942 | 0.1537 | 0.7969 |
| −0.100 | 1.30×10¹⁹ | 9.9170 | −0.2706 | −0.5183 | 0.6338 | 0.3298 | 1.7174 |
| −0.080 | 2.80×10¹⁹ | 21.2249 | −0.5724 | −1.1124 | 1.3563 | 0.6996 | 3.6775 |
| −0.060 | 5.94×10¹⁹ | 44.7887 | −1.1779 | −2.3614 | 2.8619 | 1.4486 | 7.7695 |

Between those rows, the 1.0×10¹⁷ holes per cm³ of a net doping of 10¹⁷ have this σ/τ, in the same unit:

```
    0.076191    -0.002100    -0.003972
   -0.002100     0.004870     0.002553
   -0.003972     0.002553     0.013190
```

Dividing by ne²/mₑ = 0.2818, also in that unit, gives 1/m in 1/mₑ:

```
    0.27038    -0.00745    -0.01410
   -0.00745     0.01728     0.00906
   -0.01410     0.00906     0.04681
```

Its principal masses are 3.7 along [1 0 0], 21 along (0.07, 0.26, 0.96) and over 30 along (0.01, 0.96, −0.27). The conductivity mass of grains side by side is their harmonic mean, 8.97 mₑ. The Fermi level lies 0.226 eV from the edge, inside the gap, where one parabolic band of free electrons would hold 3.98×10¹⁵ per cm³. The density-of-states mass is therefore (1.00×10¹⁷/3.98×10¹⁵)^(2/3) = 8.57 mₑ.

With four different tenths of the k-points left out of the fit, though never the two at the edges, the conductivity mass is 8.959, 8.969, 8.969 and 8.968. Its largest change, 0.010 mₑ, is taken as the error from the sampling.

For electrons at 300 K, BoltzTraP2 returned these densities and conductivities, with σ/τ in 10¹⁶ S/(m s):

| Fermi level into the band (eV) | Electrons per cm³ | xx | xy | xz | yy | yz | zz |
| --- | --- | --- | --- | --- | --- | --- | --- |
| −0.165 | 1.44×10¹⁶ | 0.0988 | −0.0013 | 0.0000 | 0.1028 | −0.0051 | 0.0124 |
| −0.145 | 3.13×10¹⁶ | 0.2140 | −0.0027 | 0.0000 | 0.2226 | −0.0110 | 0.0269 |
| −0.125 | 6.77×10¹⁶ | 0.4631 | −0.0059 | 0.0001 | 0.4818 | −0.0237 | 0.0583 |
| −0.105 | 1.46×10¹⁷ | 1.0008 | −0.0128 | 0.0001 | 1.0411 | −0.0512 | 0.1259 |
| −0.085 | 3.15×10¹⁷ | 2.1549 | −0.0276 | 0.0003 | 2.2417 | −0.1102 | 0.2708 |
| −0.065 | 6.74×10¹⁷ | 4.6056 | −0.0590 | 0.0005 | 4.7907 | −0.2347 | 0.5776 |
| −0.045 | 1.42×10¹⁸ | 9.6959 | −0.1241 | 0.0010 | 10.0835 | −0.4908 | 1.2104 |
| −0.025 | 2.90×10¹⁸ | 19.8365 | −0.2538 | 0.0015 | 20.6214 | −0.9907 | 2.4535 |
| −0.005 | 5.66×10¹⁸ | 38.6722 | −0.4946 | 0.0011 | 40.1728 | −1.8838 | 4.7003 |
| +0.015 | 1.03×10¹⁹ | 70.3897 | −0.9014 | −0.0033 | 73.0285 | −3.2856 | 8.2983 |
| +0.035 | 1.73×10¹⁹ | 118.2390 | −1.5219 | −0.0165 | 122.4400 | −5.1681 | 13.2822 |
| +0.055 | 2.69×10¹⁹ | 183.6340 | −2.3880 | −0.0435 | 189.6980 | −7.3215 | 19.2372 |
| +0.075 | 3.91×10¹⁹ | 266.4550 | −3.5119 | −0.0869 | 274.4930 | −9.4347 | 25.4354 |
| +0.095 | 5.37×10¹⁹ | 365.4660 | −4.8782 | −0.1478 | 375.3980 | −11.2236 | 31.1327 |
| +0.115 | 7.05×10¹⁹ | 478.1720 | −6.4497 | −0.2233 | 489.7980 | −12.5419 | 35.8800 |
| +0.135 | 8.90×10¹⁹ | 600.9070 | −8.1914 | −0.3097 | 614.0540 | −13.4217 | 39.6681 |

Between those rows, the 1.0×10¹⁷ electrons per cm³ of a net doping of 10¹⁷ have this σ/τ, in the same unit:

```
    0.6837    -0.0088     0.0001
   -0.0088     0.7112    -0.0350
    0.0001    -0.0350     0.0860
```

Dividing by ne²/mₑ = 0.2818, also in that unit, gives 1/m in 1/mₑ:

```
    2.426    -0.031     0.000
   -0.031     2.524    -0.124
    0.000    -0.124     0.305
```

Its principal masses are 0.39 along (−0.26, 0.96, −0.05), 0.41 along [2 1 0] and 3.4 along (0.00, 0.06, 1.00). The conductivity mass of grains side by side is their harmonic mean, 0.571 mₑ. The Fermi level lies 0.115 eV from the edge, inside the gap, where one parabolic band of free electrons would hold 2.89×10¹⁷ per cm³. The density-of-states mass is therefore (1.00×10¹⁷/2.89×10¹⁷)^(2/3) = 0.493 mₑ.

With four different tenths of the k-points left out of the fit, though never the two at the edges, the conductivity mass is 0.5708, 0.5707, 0.5708 and 0.5708. Its largest change, 1.2×10⁻⁴ mₑ, is taken as the error from the sampling. BoltzTraP2's four fits and sums, for both carriers, took 31 s on 4 CPUs (AMD EPYC).

Hotter carriers reach further from the edge, where a band is no longer a parabola and other valleys begin:

| Carriers | T (K) | Lightest | Middle | Heaviest | Conductivity mass | Density-of-states mass |
| --- | --- | --- | --- | --- | --- | --- |
| holes | 300 | 3.68 | 20.7 | over 30 | 8.97 | 8.57 |
| holes | 600 | 5.73 | 22.2 | over 30 | 12.8 | 7.08 |
| holes | 900 | 7.85 | 23.3 | over 30 | 16.2 | 6.08 |
| electrons | 300 | 0.394 | 0.414 | 3.35 | 0.571 | 0.493 |
| electrons | 600 | 0.404 | 0.420 | 4.70 | 0.592 | 0.512 |
| electrons | 900 | 0.420 | 0.433 | 6.25 | 0.619 | 0.529 |

### The undoped crystal

A band holds carriers as N = 2(m kT/2πħ²)^(3/2) levels at its edge would, with m the density-of-states mass above. Heat then excites nᵢ = √(N_c N_v) exp(−E_g/2kT) of each kind. The gap is 2.235 eV, as these bands have it, and is kept at its value for atoms at rest.

| T (K) | N_c (per cm³) | N_v (per cm³) | E_g/2kT | nᵢ (per cm³) | Fermi level above the valence top (eV) |
| --- | --- | --- | --- | --- | --- |
| 300 | 8.68×10¹⁸ | 6.30×10²⁰ | 43.23 | 12.4 | 1.173 |
| 600 | 2.60×10¹⁹ | 1.34×10²¹ | 21.62 | 7.63×10¹⁰ | 1.220 |
| 900 | 5.01×10¹⁹ | 1.96×10²¹ | 14.41 | 1.73×10¹⁴ | 1.260 |

### The Hall effect

With one kind of carrier alone, a Hall measurement gives n/r in place of the carriers' density n. With one time between collisions, the factor r is 1 for a single parabolic band, and departs from it where bands are warped or where light and heavy carriers conduct together. The sums were taken on a mesh of 125×105×63. For each carrier, S is the sum of v²(−∂f/∂E) along an axis, in 1/mₑ, and A is that of the slopes times the band's curvature in the plane of two axes, in 1/mₑ². For a field along axis 3, r₃ = A₁₂/(S₁S₂), and likewise for the others. None is given where the carriers would have to move along an axis with a mass over 3, since they would hop. A time that changes with energy would raise r. The fit and these sums took 25 s on 16 CPUs (Intel Xeon).

For electrons, axes 1, 2 and 3 lie along (0.26, −0.96, 0.05), [−2 −1 0] and (0.00, 0.06, 1.00).

| T (K) | Per cm³ | S₁ | S₂ | S₃ | A₂₃ | A₁₃ | A₁₂ | r₃ |
| --- | --- | --- | --- | --- | --- | --- | --- | --- |
| 300 | 10¹⁷ | 2.539 | 2.418 | 0.2984 | 0.7098 | 0.7486 | 6.143 | 1.00 |
| 300 | 10¹⁹ | 2.529 | 2.415 | 0.2806 | 0.6622 | 0.6977 | 6.113 | 1.00 |
| 300 | 10²⁰ | 2.450 | 2.376 | 0.1489 | 0.3080 | 0.3245 | 5.834 | 1.00 |
| 600 | 10¹⁷ | 2.471 | 2.379 | 0.2137 | 0.4819 | 0.5075 | 5.896 | 1.00 |
| 600 | 10¹⁹ | 2.463 | 2.374 | 0.2031 | 0.4536 | 0.4775 | 5.865 | 1.00 |
| 600 | 10²⁰ | 2.380 | 2.316 | 0.1348 | 0.2692 | 0.2833 | 5.539 | 1.00 |
| 900 | 10¹⁷ | 2.378 | 2.309 | 0.1620 | 0.3431 | 0.3606 | 5.528 | 1.01 |
| 900 | 10¹⁹ | 2.370 | 2.303 | 0.1563 | 0.3279 | 0.3446 | 5.495 | 1.01 |
| 900 | 10²⁰ | 2.291 | 2.242 | 0.1187 | 0.2268 | 0.2377 | 5.184 | 1.01 |

### Limits

A mass's error bar is its largest change when a tenth of the k-points is left out of the fit. That covers the sampling alone, and not the functional or the model. Along (0.00, 0.06, 1.00) the electrons' mass is over 3, so their motion that way would be by hopping, and band transport's values along it aren't to be believed. Any open shell's filling is the one in which the run settled, and wasn't compared with others. No Boltzmann mobility is given. Moments that heat has disordered would scatter the carriers and change their bands, which this calculation leaves out. Whether the crystal can be doped is a question for its defects.

## Thermoelectric transport in Mn3Sn2SO9 (S3)

The bands are VASP's, in r²SCAN, with a Hubbard U where the polymorph has one.

The values are those of state S3, which stands for the polymorph. The bands, and any rates of scattering, are those of the calculation of the carriers.

### From the bands alone

The Seebeck coefficient S is the mean entropy that a carrier takes with it, over its charge. It depends on how the time between collisions changes with energy, and not on its size, so with few carriers, all of one kind, the bands nearly settle it. Rigid bands are filled to each doping. Two simple models show how much it hangs on the scattering: one time for all carriers, and a rate in proportion to the density of states, as sound waves give. σ/τ is the conductivity for each second of that one time. A mean S is tr(σS)/tr σ, in which each direction counts by its conductivity, so off-diagonal terms can put it outside the three entries shown. The second model's rate can turn the sign of S, which is that model's doing and no prediction. Where heat excites about as many carriers as the doping gives, electrons and holes cancel in S, which then hangs on the gap and on the ratio of their times.

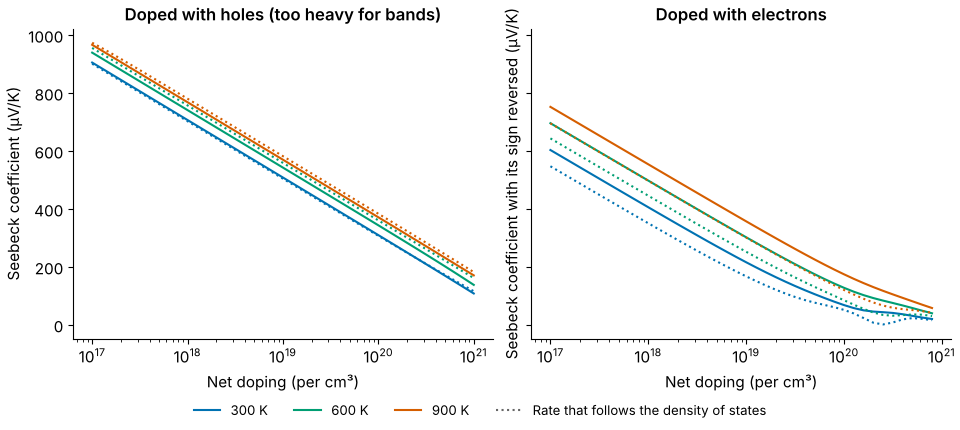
The Seebeck coefficient of Mn3Sn2SO9 (S3) from its bands alone, for grains side by side. Solid lines give every carrier the same time between collisions, and dotted ones a rate of scattering in proportion to the density of states. Where the carriers are too heavy for bands, the values are only formal.

With holes, which are too heavy for band transport, so that these are formal values, BoltzTraP2's sums give the following, with S in μV/K:

| T (K) | Net doping per cm³ | Fermi level into the band (eV) | S xx | S yy | S zz | Mean S | Mean S in the second model | σ/τ (S/(m s)) |
| --- | --- | --- | --- | --- | --- | --- | --- | --- |
| 300 | 10¹⁷ | −0.226 | +899 | +936 | +949 | +905 | +901 | 3.14×10¹⁴ |
| 300 | 3×10¹⁷ | −0.198 | +805 | +841 | +854 | +811 | +806 | 9.42×10¹⁴ |
| 300 | 10¹⁸ | −0.167 | +701 | +737 | +750 | +707 | +703 | 3.14×10¹⁵ |
| 300 | 3×10¹⁸ | −0.138 | +606 | +643 | +656 | +612 | +608 | 9.42×10¹⁵ |
| 300 | 10¹⁹ | −0.107 | +502 | +539 | +552 | +508 | +504 | 3.14×10¹⁶ |
| 300 | 3×10¹⁹ | −0.078 | +407 | +445 | +458 | +414 | +410 | 9.37×10¹⁶ |
| 300 | 10²⁰ | −0.046 | +303 | +342 | +355 | +310 | +307 | 3.08×10¹⁷ |
| 300 | 3×10²⁰ | −0.014 | +205 | +249 | +264 | +214 | +215 | 8.91×10¹⁷ |
| 300 | 10²¹ | +0.031 | +92 | +154 | +172 | +108 | +116 | 2.59×10¹⁸ |
| 600 | 10¹⁷ | −0.491 | +923 | +979 | +987 | +940 | +956 | 2.21×10¹⁴ |
| 600 | 3×10¹⁷ | −0.434 | +828 | +884 | +893 | +845 | +861 | 6.62×10¹⁴ |
| 600 | 10¹⁸ | −0.372 | +725 | +780 | +789 | +741 | +757 | 2.21×10¹⁵ |
| 600 | 3×10¹⁸ | −0.315 | +630 | +686 | +694 | +646 | +663 | 6.62×10¹⁵ |
| 600 | 10¹⁹ | −0.253 | +526 | +582 | +590 | +543 | +559 | 2.20×10¹⁶ |
| 600 | 3×10¹⁹ | −0.196 | +431 | +487 | +496 | +448 | +464 | 6.59×10¹⁶ |
| 600 | 10²⁰ | −0.132 | +326 | +383 | +391 | +344 | +360 | 2.17×10¹⁷ |
| 600 | 3×10²⁰ | −0.072 | +229 | +287 | +295 | +247 | +266 | 6.33×10¹⁷ |
| 600 | 10²¹ | +0.005 | +116 | +180 | +185 | +138 | +161 | 1.88×10¹⁸ |
| 900 | 10¹⁷ | −0.766 | +948 | +1017 | +1002 | +967 | +974 | 1.74×10¹⁴ |
| 900 | 3×10¹⁷ | −0.681 | +853 | +923 | +908 | +872 | +884 | 5.22×10¹⁴ |
| 900 | 10¹⁸ | −0.588 | +750 | +820 | +804 | +768 | +781 | 1.74×10¹⁵ |
| 900 | 3×10¹⁸ | −0.503 | +655 | +725 | +709 | +674 | +686 | 5.21×10¹⁵ |
| 900 | 10¹⁹ | −0.409 | +551 | +621 | +605 | +570 | +582 | 1.74×10¹⁶ |
| 900 | 3×10¹⁹ | −0.323 | +456 | +527 | +511 | +475 | +487 | 5.20×10¹⁶ |
| 900 | 10²⁰ | −0.229 | +352 | +423 | +406 | +371 | +383 | 1.72×10¹⁷ |
| 900 | 3×10²⁰ | −0.139 | +256 | +329 | +310 | +276 | +288 | 5.02×10¹⁷ |
| 900 | 10²¹ | −0.030 | +150 | +226 | +202 | +171 | +182 | 1.52×10¹⁸ |

With four different tenths of the k-points left out of the fit, the mean S at 300 K and 10¹⁹ holes per cm³ is +508.5, +508.3, +508.4 and +508.4.

With electrons, BoltzTraP2's sums give the following, with S in μV/K:

| T (K) | Net doping per cm³ | Fermi level into the band (eV) | S xx | S yy | S zz | Mean S | Mean S in the second model | σ/τ (S/(m s)) |
| --- | --- | --- | --- | --- | --- | --- | --- | --- |
| 300 | 10¹⁷ | −0.115 | −606 | −605 | −577 | −603 | −547 | 4.94×10¹⁵ |
| 300 | 3×10¹⁷ | −0.087 | −511 | −511 | −482 | −509 | −453 | 1.48×10¹⁶ |
| 300 | 10¹⁸ | −0.055 | −408 | −408 | −379 | −406 | −351 | 4.93×10¹⁶ |
| 300 | 3×10¹⁸ | −0.024 | −315 | −315 | −285 | −313 | −260 | 1.48×10¹⁷ |
| 300 | 10¹⁹ | +0.014 | −218 | −218 | −185 | −216 | −167 | 4.91×10¹⁷ |
| 300 | 3×10¹⁹ | +0.060 | −140 | −139 | −100 | −137 | −99 | 1.46×10¹⁸ |
| 300 | 10²⁰ | +0.146 | −70 | −69 | −30 | −68 | −52 | 4.67×10¹⁸ |
| 300 | 3×10²⁰ | +0.295 | −42 | −42 | −31 | −42 | −6 | 1.27×10¹⁹ |
| 600 | 10¹⁷ | −0.287 | −699 | −698 | −647 | −696 | −644 | 4.76×10¹⁵ |
| 600 | 3×10¹⁷ | −0.230 | −604 | −604 | −553 | −601 | −549 | 1.43×10¹⁶ |
| 600 | 10¹⁸ | −0.168 | −501 | −500 | −449 | −498 | −446 | 4.76×10¹⁶ |
| 600 | 3×10¹⁸ | −0.110 | −407 | −406 | −355 | −404 | −352 | 1.43×10¹⁷ |
| 600 | 10¹⁹ | −0.043 | −305 | −304 | −253 | −302 | −252 | 4.73×10¹⁷ |
| 600 | 3×10¹⁹ | +0.027 | −216 | −215 | −163 | −214 | −167 | 1.41×10¹⁸ |
| 600 | 10²⁰ | +0.131 | −130 | −129 | −82 | −128 | −85 | 4.54×10¹⁸ |
| 600 | 3×10²⁰ | +0.282 | −78 | −77 | −51 | −77 | −31 | 1.25×10¹⁹ |
| 900 | 10¹⁷ | −0.482 | −755 | −754 | −697 | −752 | −696 | 4.56×10¹⁵ |
| 900 | 3×10¹⁷ | −0.397 | −660 | −659 | −603 | −658 | −601 | 1.37×10¹⁶ |
| 900 | 10¹⁸ | −0.303 | −557 | −556 | −499 | −554 | −497 | 4.55×10¹⁶ |
| 900 | 3×10¹⁸ | −0.217 | −463 | −461 | −405 | −460 | −403 | 1.36×10¹⁷ |
| 900 | 10¹⁹ | −0.120 | −360 | −359 | −303 | −357 | −301 | 4.54×10¹⁷ |
| 900 | 3×10¹⁹ | −0.025 | −269 | −268 | −212 | −266 | −211 | 1.35×10¹⁸ |
| 900 | 10²⁰ | +0.101 | −176 | −175 | −125 | −174 | −120 | 4.37×10¹⁸ |
| 900 | 3×10²⁰ | +0.264 | −109 | −108 | −74 | −108 | −60 | 1.22×10¹⁹ |

With four different tenths of the k-points left out of the fit, the mean S at 300 K and 10¹⁹ electrons per cm³ is −216.0, −216.0, −216.0 and −216.0.

### Limits

The error bar on a Seebeck coefficient from the bands alone is its largest change when a tenth of the k-points is left out of the fit. That covers the sampling alone, and not the functional or the model. Along (0.00, 0.06, 1.00) the electrons' mass is over 3, so their motion that way would be by hopping, and band transport's values along it aren't to be believed. U − J is 1.7 eV on Mn d, as fixed by matching HSE06's moment in this compound. The moments were started opposed, as in the lowest of the calculated orders, and the cell ended with 5.0 μB. That state is kept at every temperature. That parts the two spins' edges by 253 meV for holes and 238 meV for electrons. Once heat disorders the moments both spins would count alike, which can double a band's effective density of states and add up to (k/e) ln 2 to the size of its Seebeck coefficient. Any open shell's filling is the one in which the run settled, and wasn't compared with others. No power factor is given. Moments that heat has disordered would scatter the carriers and change their bands, which this calculation leaves out. The holes are so heavy that they may hop, and the Seebeck coefficient of a band then doesn't apply. The bands are taken as rigid, and as they are at 0 K. Whether the crystal can be doped so far, or survives these temperatures, isn't decided here.
